# Simulated properties of NaZn2AsSe, polymorph S306

The nominal charges in NaZn2AsSe are Na +1, Zn +2, As -3 and Se -2. A structure search gave the polymorphs and their orderings their names. “The learned potential” is the interatomic potential of that search. PET-MAD and PET-OMat are open learned potentials, and are named wherever they're used. These logs supplement a report on the compound, whose other calculations supply the inputs that aren't derived here.

S306, an ordered state, as relaxed in r²SCAN+rVV10 with no U, in fractional coordinates:
R3m; a 4.086, b 4.086, c 66.028, α 90.0, β 90.0, γ 120.0
Na 3a 0.667 0.333 0.835
Na 3a 0.333 0.667 0.948
Na 3a 0.667 0.333 0.725
Zn 3a 0.000 0.000 0.868
Zn 3a 0.333 0.667 0.903
Zn 3a 0.667 0.333 0.983
Zn 3a 0.333 0.667 0.682
Zn 3a 0.000 0.000 0.760
Zn 3a 0.333 0.667 0.792
As 3a 0.333 0.667 0.865
As 3a 0.000 0.000 0.978
As 3a 0.333 0.667 0.754
Se 3a 0.667 0.333 0.918
Se 3a 0.000 0.000 0.697
Se 3a 0.000 0.000 0.807
Na has 6 As/Se at 3.00–3.11 Å; Zn has 3 or 4 As/Se at 2.37–2.56 Å.
By those neighbours, the Na polyhedra share edges with one another and form sheets; the Zn polyhedra share corners with one another and form sheets. All the bonds between cations and anions together form a three-dimensional network.

A calculation below may use another cell or other axes, or relax the structure again.

## Charges and bonding of NaZn2AsSe in polymorph S306

It is one ordered structure, in space group R3m.

Bader's analysis divides space at the surfaces across which the electron density has no gradient, so that each nucleus has a basin. The basins were found in the density of all electrons, rebuilt from the projector-augmented waves, with the weights of Yu and Trinkle in critic2. The smooth valence density was then added up in them, since a grid can't resolve the cusps at the nuclei.

The cell has 15 atoms, and these vectors in Å, which fix the axes x, y and z and all fractional coordinates: a₁ = (-2.0429, 3.5384, 0.0000); a₂ = (2.0429, 3.5384, 0.0000); a₃ = (-2.0429, -1.1795, -22.0095). The density is that of r²SCAN+rVV10 in VASP at 600 eV, on a 7×7×1 mesh of k-points, and is tabulated on a grid of 72×72×384 points.

```
       N       E                     dE             d eps       ncg     rms          rms(c)
DAV:   1    -0.156410535976E+03   -0.15641E+03   -0.38610E+00  4176   0.192E+01    0.195E+00
DAV:   2    -0.156319619658E+03    0.90916E-01   -0.60529E-01  4200   0.151E+01    0.824E-01
DAV:   3    -0.156306855292E+03    0.12764E-01   -0.10533E-01  4640   0.737E+00    0.276E-01
DAV:   4    -0.156308220908E+03   -0.13656E-02   -0.32272E-02  4680   0.374E+00    0.128E-01
DAV:   5    -0.156308199955E+03    0.20953E-04   -0.41270E-03  4584   0.101E+00    0.795E-02
DAV:   6    -0.156307865240E+03    0.33472E-03   -0.10576E-03  4488   0.792E-01    0.352E-02
DAV:   7    -0.156307685809E+03    0.17943E-03   -0.21669E-04  3864   0.398E-01    0.176E-02
DAV:   8    -0.156307614281E+03    0.71528E-04   -0.59722E-05  3536   0.171E-01    0.706E-03
DAV:   9    -0.156307582923E+03    0.31358E-04   -0.17109E-05  2768   0.102E-01    0.322E-03
DAV:  10    -0.156307578663E+03    0.42602E-05   -0.33922E-06  1944   0.451E-02
   1 F= -.15630758E+03 E0= -.15630758E+03  d E =-.283610E-28
```

This is critic2's table, with the atoms in order of atomic number. Volumes are in bohr³, each of 0.14818 Å³. The last column has the valence electrons in each basin, and the columns cp, ncp and mult, which label the sites, aren't used. Nor are Pop and Lap, the sums of the whole density and its Laplacian, which the cusps spoil.

```
* Integrated atomic properties
# Integrable properties 1 to 4
# Id   cp   ncp   Name  Z   mult     Volume            Pop             Lap          electrons
  1    1    1      Na   11  --   6.38389412E+01  1.01387253E+01  4.90791232E-01  6.15335756E+00
  2    2    2      Na   11  --   6.52567559E+01  1.01459333E+01  2.07870809E+00  6.15168704E+00
  3    3    3      Na   11  --   6.37925992E+01  1.01305927E+01 -2.09991327E-01  6.15207687E+00
  4    4    4      Zn   30  --   1.14798965E+02  2.86485693E+01  3.41533803E-01  1.15246411E+01
  5    5    5      Zn   30  --   1.01287104E+02  3.95442993E+01 -1.45951823E+00  1.12959874E+01
  6    6    6      Zn   30  --   1.08612870E+02  2.84320379E+01  1.83135128E-01  1.14816809E+01
  7    7    7      Zn   30  --   1.02385438E+02  3.06393623E+01  2.40212657E-01  1.12686989E+01
  8    8    8      Zn   30  --   1.07878218E+02  2.87474599E+01 -4.75872197E-01  1.14808149E+01
  9    9    9      Zn   30  --   1.02450202E+02  4.15175737E+01  6.55960757E-02  1.12685778E+01
  10   10   10     As   33  --   2.00757817E+02  3.28864188E+01 -1.54479465E+00  1.59945952E+01
  11   11   11     As   33  --   2.07271198E+02  3.27569696E+01 -7.48316958E-01  1.60251899E+01
  12   12   12     As   33  --   2.03956285E+02  3.32429284E+01 -1.78891741E-01  1.60238652E+01
  13   13   13     Se   34  --   2.44609202E+02  4.01769666E+01  2.74461390E-02  7.02863885E+00
  14   14   14     Se   34  --   2.30247419E+02  3.40148471E+01  1.82174516E-01  7.07486637E+00
  15   15   15     Se   34  --   2.30171348E+02  4.08531783E+01  1.00778746E+00  7.07532197E+00
------------------------------------------------------------------------------------------------
  Sum                            2.14731436E+03  4.41875863E+02  1.29414257E-11  1.56000000E+02
```

critic2 took 6.6 s, reading the grids included, with 16 threads (AMD EPYC).

The basins hold 156.000 of the cell's 156 valence electrons, and fill 318.20 of its 318.20 Å³. An atom's charge is the valence count that the calculation gives it, less the electrons N in its basin. Its radius is that of a sphere of the basin's volume.

| Site | Atoms | Fractional position | Valence | N | Charge (e) | Volume (Å³) | Radius (Å) |
| --- | --- | --- | --- | --- | --- | --- | --- |
| Na1 | 1 | 0.499 0.002 0.504 | 7 | 6.153 | +0.847 | 9.46 | 1.31 |
| Na2 | 1 | 0.719 0.563 0.844 | 7 | 6.152 | +0.848 | 9.67 | 1.32 |
| Na3 | 1 | 0.609 0.782 0.174 | 7 | 6.152 | +0.848 | 9.45 | 1.31 |
| Zn1 | 1 | 0.132 0.736 0.603 | 12 | 11.525 | +0.475 | 17.01 | 1.60 |
| Zn2 | 1 | 0.764 0.472 0.708 | 12 | 11.296 | +0.704 | 15.01 | 1.53 |
| Zn3 | 1 | 0.350 0.300 0.949 | 12 | 11.482 | +0.518 | 16.09 | 1.57 |
| Zn4 | 1 | 0.985 0.030 0.045 | 12 | 11.269 | +0.731 | 15.17 | 1.54 |
| Zn5 | 1 | 0.240 0.519 0.279 | 12 | 11.481 | +0.519 | 15.99 | 1.56 |
| Zn6 | 1 | 0.875 0.250 0.375 | 12 | 11.269 | +0.731 | 15.18 | 1.54 |
| As1 | 1 | 0.801 0.397 0.596 | 15 | 15.995 | -0.995 | 29.75 | 1.92 |
| As2 | 1 | 0.022 0.956 0.933 | 15 | 16.025 | -1.025 | 30.71 | 1.94 |
| As3 | 1 | 0.912 0.175 0.263 | 15 | 16.024 | -1.024 | 30.22 | 1.93 |
| Se1 | 1 | 0.416 0.169 0.753 | 6 | 7.029 | -1.029 | 36.25 | 2.05 |
| Se2 | 1 | 0.303 0.393 0.090 | 6 | 7.075 | -1.075 | 34.12 | 2.01 |
| Se3 | 1 | 0.193 0.613 0.420 | 6 | 7.075 | -1.075 | 34.11 | 2.01 |

For an error bar the charges were found again in r²SCAN with lighter settings: 500 eV, a 4×4×1 mesh, a grid of 60×60×320 points and no rVV10.

```
* Integrated atomic properties
# Integrable properties 1 to 4
# Id   cp   ncp   Name  Z   mult     Volume            Pop             Lap          electrons
  1    1    1      Na   11  --   6.39277913E+01  1.04379512E+01 -2.91839954E-01  6.15127778E+00
  2    2    2      Na   11  --   6.53644138E+01  1.03821374E+01 -4.64831669E-01  6.14960314E+00
  3    3    3      Na   11  --   6.38802934E+01  1.00207428E+01  1.24717680E-01  6.14995629E+00
  4    4    4      Zn   30  --   1.13738448E+02  3.89333184E+01 -1.50420616E+01  1.14991541E+01
  5    5    5      Zn   30  --   1.00965599E+02  2.81828068E+01  1.87513740E-01  1.12867484E+01
  6    6    6      Zn   30  --   1.07560135E+02  3.30912944E+01 -5.46578780E+00  1.14561476E+01
  7    7    7      Zn   30  --   1.02130575E+02  2.85767307E+01  3.24373090E-02  1.12607296E+01
  8    8    8      Zn   30  --   1.06836188E+02  2.82487477E+01  3.97851493E-01  1.14554567E+01
  9    9    9      Zn   30  --   1.02182804E+02  2.85855392E+01 -4.22903830E-01  1.12600560E+01
  10   10   10     As   33  --   2.01653378E+02  3.35300234E+01  1.42731486E+01  1.60190028E+01
  11   11   11     As   33  --   2.08169191E+02  3.25660646E+01  5.77071397E+00  1.60491516E+01
  12   12   12     As   33  --   2.04874941E+02  3.30009750E+01  1.01928863E-01  1.60484510E+01
  13   13   13     Se   34  --   2.44984452E+02  5.23514882E+01  4.07768251E-01  7.04117027E+00
  14   14   14     Se   34  --   2.30558661E+02  3.43867920E+01 -6.72005235E-01  7.08638313E+00
  15   15   15     Se   34  --   2.30487491E+02  3.36448720E+01  1.06335023E+00  7.08671571E+00
------------------------------------------------------------------------------------------------
  Sum                            2.14731436E+03  4.35939484E+02  1.97597494E-12  1.56000004E+02
```

critic2 took 4.2 s, reading the grids included, with 16 threads (AMD EPYC).

Then they were found with those settings in the hybrid HSE06.

```
       N       E                     dE             d eps       ncg     rms          rms(c)
DAV:   1    -0.515262732368E+02   -0.51526E+02   -0.47378E+00  1932   0.325E+01    0.331E+00
DAV:   2    -0.515891012128E+02   -0.62828E-01   -0.73412E-01  1958   0.613E+00    0.270E+00
DAV:   3    -0.515779392159E+02    0.11162E-01   -0.34161E-02  1682   0.282E+00    0.199E+00
DAV:   4    -0.515734751480E+02    0.44641E-02   -0.94425E-03  1564   0.129E+00    0.142E+00
DAV:   5    -0.515714363563E+02    0.20388E-02   -0.20213E-03  1076   0.468E-01    0.102E+00
DAV:   6    -0.515702885425E+02    0.11478E-02   -0.79000E-04   830   0.235E-01    0.738E-01
DAV:   7    -0.515696461023E+02    0.64244E-03   -0.42507E-04   720   0.236E-01    0.530E-01
DAV:   8    -0.515692896081E+02    0.35649E-03   -0.28239E-04   700   0.229E-01    0.389E-01
DAV:   9    -0.515691005937E+02    0.18901E-03   -0.28193E-04   690   0.181E-01    0.283E-01
DAV:  10    -0.515690030377E+02    0.97556E-04   -0.23005E-04   684   0.199E-01    0.203E-01
DAV:  11    -0.515689534335E+02    0.49604E-04   -0.16987E-04   678   0.162E-01    0.144E-01
DAV:  12    -0.515689315428E+02    0.21891E-04   -0.14467E-04   672   0.133E-01    0.100E-01
DAV:  13    -0.515689211352E+02    0.10408E-04   -0.95150E-05   666   0.145E-01    0.701E-02
DAV:  14    -0.515689184174E+02    0.27178E-05   -0.77733E-05   666   0.886E-02
   1 F= -.51568918E+02 E0= -.51568918E+02  d E =-.889878E-38
```

```
* Integrated atomic properties
# Integrable properties 1 to 4
# Id   cp   ncp   Name  Z   mult     Volume            Pop             Lap          electrons
  1    1    1      Na   11  --   6.41106132E+01  1.04454114E+01  3.13237472E-02  6.15845806E+00
  2    2    2      Na   11  --   6.55681571E+01  1.03895648E+01 -5.13897639E-01  6.15664731E+00
  3    3    3      Na   11  --   6.40492761E+01  1.00280711E+01  2.70636144E-01  6.15695087E+00
  4    4    4      Zn   30  --   1.11821469E+02  3.89037235E+01 -1.41698158E+01  1.14705274E+01
  5    5    5      Zn   30  --   9.99717157E+01  2.81645830E+01  1.87986775E-01  1.12687101E+01
  6    6    6      Zn   30  --   1.05958648E+02  3.30678992E+01 -5.35125996E+00  1.14333046E+01
  7    7    7      Zn   30  --   1.00850261E+02  2.85579261E+01  8.98636467E-02  1.12421391E+01
  8    8    8      Zn   30  --   1.05271605E+02  2.82257018E+01  4.45690623E-01  1.14328513E+01
  9    9    9      Zn   30  --   1.00904983E+02  2.85668696E+01 -4.34188988E-01  1.12416586E+01
  10   10   10     As   33  --   2.03571834E+02  3.35567819E+01  1.31091290E+01  1.60450174E+01
  11   11   11     As   33  --   2.10031816E+02  3.25901675E+01  6.05408946E+00  1.60723211E+01
  12   12   12     As   33  --   2.06690991E+02  3.30248528E+01  4.70439040E-02  1.60714562E+01
  13   13   13     Se   34  --   2.45738433E+02  5.23651324E+01  1.13269098E-01  7.05464491E+00
  14   14   14     Se   34  --   2.31412633E+02  3.43980059E+01 -8.48436907E-01  7.09737438E+00
  15   15   15     Se   34  --   2.31361928E+02  3.36561444E+01  9.68566925E-01  7.09794274E+00
------------------------------------------------------------------------------------------------
  Sum                            2.14731436E+03  4.35940835E+02  1.77857729E-11  1.56000004E+02
```

The error bar is the root of the sum of the squares of the two changes in each element's mean. It covers the settings and the choice between these two functionals, and not the choice of how to divide space.

| Element | First run (e) | Lighter settings (e) | HSE06 (e) | ± |
| --- | --- | --- | --- | --- |
| Na | +0.848 | +0.850 | +0.843 | 0.007 |
| Zn | +0.613 | +0.630 | +0.652 | 0.027 |
| As | -1.015 | -1.039 | -1.063 | 0.034 |
| Se | -1.060 | -1.071 | -1.083 | 0.017 |

Hirshfeld's rule divides space otherwise. It shares the density at each point among the atoms in proportion to their free, neutral densities, and usually gives smaller charges. Here it was applied to the smooth valence density of the first run.

```
* Integrated atomic properties
# Integrable properties 1 to 4
# Id   cp   ncp   Name  Z   mult     Volume            Pop             Lap          electrons
  1    1    1      Na   11  --   1.27643317E+02  1.08498443E+01  1.08357242E+00  6.86045153E+00
  2    2    2      Na   11  --   1.35020626E+02  1.08489447E+01  1.05363381E+00  6.85255708E+00
  3    3    3      Na   11  --   1.27870431E+02  1.08409590E+01  1.04401774E+00  6.85898613E+00
  4    4    4      Zn   30  --   1.28620807E+02  2.89457146E+01 -4.95300416E-01  1.18546011E+01
  5    5    5      Zn   30  --   1.29236241E+02  4.00441455E+01 -5.99669317E-02  1.17917781E+01
  6    6    6      Zn   30  --   1.24700452E+02  2.87791721E+01 -4.31420419E-01  1.18591281E+01
  7    7    7      Zn   30  --   1.28583576E+02  3.11450716E+01 -5.85735886E-02  1.17708688E+01
  8    8    8      Zn   30  --   1.24226603E+02  2.90966937E+01 -4.20467771E-01  1.18603883E+01
  9    9    9      Zn   30  --   1.28669340E+02  4.20233451E+01 -1.06512654E-01  1.17707847E+01
  10   10   10     As   33  --   1.56748032E+02  3.21633288E+01  1.97952222E-01  1.52240222E+01
  11   11   11     As   33  --   1.58945199E+02  3.20093062E+01  1.37252401E-01  1.52308780E+01
  12   12   12     As   33  --   1.57825560E+02  3.24994579E+01  1.65178307E-01  1.52336981E+01
  13   13   13     Se   34  --   1.79820217E+02  3.94065577E+01 -6.93928004E-01  6.27965586E+00
  14   14   14     Se   34  --   1.69740226E+02  3.31927753E+01 -6.97566778E-01  6.27616325E+00
  15   15   15     Se   34  --   1.69663735E+02  4.00305462E+01 -7.17870351E-01  6.27603859E+00
------------------------------------------------------------------------------------------------
  Sum                            2.14731436E+03  4.41875863E+02 -5.16065235E-09  1.56000000E+02
```

critic2 took 18.3 s, reading the grids included, with 16 threads (AMD EPYC).

| Element | Valence | Mean N | Hirshfeld charge (e) | Bader charge (e) |
| --- | --- | --- | --- | --- |
| Na | 7 | 6.857 | +0.143 | +0.848 |
| Zn | 12 | 11.818 | +0.182 | +0.613 |
| As | 15 | 15.230 | -0.230 | -1.015 |
| Se | 6 | 6.277 | -0.277 | -1.060 |

The nominal charges are oxidation states that were assumed with the composition, and not calculated, so they need not be this structure's. Against them the mean Bader charges are Na +0.85 for +1 (85%), Zn +0.61 for +2 (31%), As -1.01 for -3 (34%) and Se -1.06 for -2 (53%).

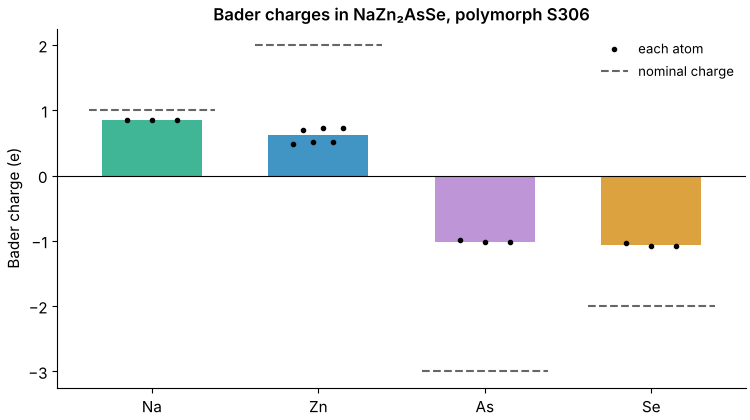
The Bader charge of each atom (dots) and each element's mean (bars), with the assumed nominal charges (dashed).

Neighbours are pairs with no third atom in the sphere that they span, and within 1.2 times either atom's nearest distance, with each distance scaled by the two covalent radii. A contact with under a fifth of the density of the densest one between the same elements is left out, as is one whose line dips twice. Along each pair's straight line the density of all electrons was interpolated, and its least value found. That lies close to the bond critical point of an unbent bond. It is low where closed shells touch, and higher where electrons are shared. Its place divides the distance into two radii.

| Pair | Distance (Å) | In the cell | Least density (e/Å³) | First radius (Å) | Second radius (Å) |
| --- | --- | --- | --- | --- | --- |
| Zn1–As1 | 2.365 | 3 | 0.497 | 1.09 | 1.28 |
| Zn3–As2 | 2.385 | 3 | 0.478 | 1.10 | 1.29 |
| Zn5–As3 | 2.385 | 3 | 0.478 | 1.10 | 1.29 |
| Zn4–As2 | 2.458 | 1 | 0.416 | 1.13 | 1.33 |
| Zn6–As3 | 2.459 | 1 | 0.416 | 1.13 | 1.33 |
| Zn2–As1 | 2.475 | 1 | 0.402 | 1.14 | 1.34 |
| Zn4–Se2 | 2.557 | 3 | 0.347 | 1.13 | 1.43 |
| Zn6–Se3 | 2.557 | 3 | 0.348 | 1.13 | 1.43 |
| Zn2–Se1 | 2.558 | 3 | 0.354 | 1.13 | 1.43 |
| Na3–Se2 | 2.996 | 3 | 0.072 | 1.17 | 1.83 |
| Na1–Se3 | 2.997 | 3 | 0.072 | 1.17 | 1.83 |
| Na2–Se1 | 3.095 | 3 | 0.065 | 1.21 | 1.89 |
| Na2–As2 | 3.069 | 3 | 0.067 | 1.20 | 1.87 |
| Na3–As3 | 3.072 | 3 | 0.066 | 1.20 | 1.87 |
| Na1–As1 | 3.109 | 3 | 0.065 | 1.21 | 1.90 |
| Na2–Zn2 | 2.992 | 1 | 0.055 | 1.26 | 1.74 |
| Na1–Zn1 | 3.223 | 3 | 0.048 | 1.29 | 1.93 |
| Na2–Zn3 | 3.306 | 3 | 0.045 | 1.29 | 2.02 |
| Na3–Zn5 | 3.307 | 3 | 0.045 | 1.29 | 2.02 |

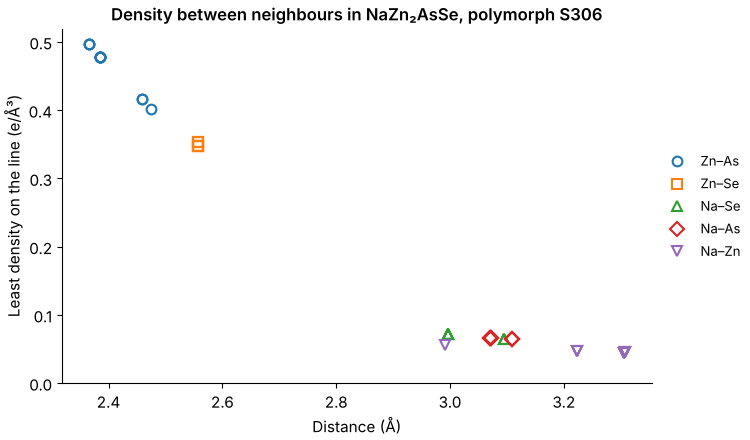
The least electron density on the straight line between each pair of neighbours, against their distance.

This is the density in e/Å³ along the densest contact of each pair of elements, against the share of the way from the first atom to the second.

| Share | Zn–As, 2.37 Å | Zn–Se, 2.56 Å | Na–Se, 3.00 Å | Na–As, 3.07 Å | Na–Zn, 2.99 Å |
| --- | --- | --- | --- | --- | --- |
| 0.15 | 27.7 | 21.8 | 5.23 | 4.8 | 5.26 |
| 0.20 | 9.9 | 7.04 | 1.61 | 1.43 | 1.62 |
| 0.25 | 3.52 | 2.39 | 0.51 | 0.444 | 0.512 |
| 0.30 | 1.46 | 0.974 | 0.181 | 0.157 | 0.18 |
| 0.35 | 0.779 | 0.523 | 0.0873 | 0.078 | 0.0803 |
| 0.40 | 0.557 | 0.381 | 0.0723 | 0.0671 | 0.0563 |
| 0.45 | 0.498 | 0.355 | 0.09 | 0.0833 | 0.0586 |
| 0.50 | 0.515 | 0.392 | 0.131 | 0.118 | 0.0736 |
| 0.55 | 0.585 | 0.477 | 0.199 | 0.173 | 0.101 |
| 0.60 | 0.691 | 0.615 | 0.308 | 0.258 | 0.148 |
| 0.65 | 0.877 | 0.818 | 0.476 | 0.389 | 0.244 |
| 0.70 | 1.3 | 1.14 | 0.732 | 0.584 | 0.464 |
| 0.75 | 2.68 | 1.89 | 1.16 | 0.958 | 1.1 |
| 0.80 | 8.09 | 4.97 | 2.41 | 2.24 | 3.35 |
| 0.85 | 28.6 | 20.1 | 9.54 | 9.24 | 12.3 |

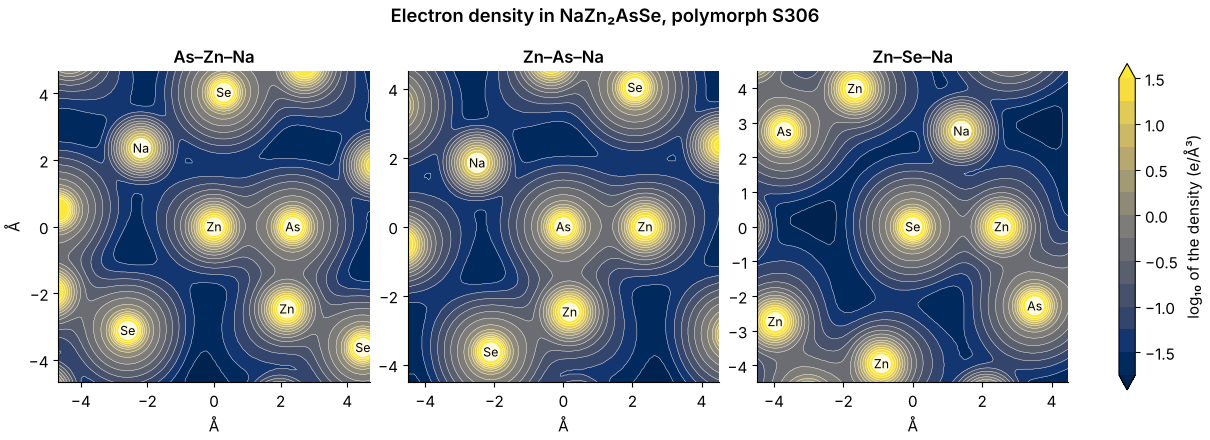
The density of all electrons in planes through As–Zn–Na, Zn–As–Na and Zn–Se–Na, with contours a quarter of a decade apart. Atoms within 0.35 Å of a plane are labelled.

The electron localisation function, ELF, is near 1 where electrons pair, 0.5 in a uniform gas, and near 0 between closed shells. It was found from the smooth valence orbitals on a grid of 24×24×140 points, so it is only qualitative near a nucleus, and means nothing inside the cores. These are its values along the same lines.

| Share | Zn–As | Zn–Se | Na–Se | Na–As | Na–Zn |
| --- | --- | --- | --- | --- | --- |
| 0.25 | 0.11 | 0.12 | 0.29 | 0.27 | 0.29 |
| 0.30 | 0.19 | 0.17 | 0.08 | 0.07 | 0.11 |
| 0.35 | 0.24 | 0.17 | 0.02 | 0.01 | 0.01 |
| 0.40 | 0.28 | 0.19 | 0.03 | 0.04 | 0.02 |
| 0.45 | 0.42 | 0.36 | 0.21 | 0.21 | 0.05 |
| 0.50 | 0.61 | 0.62 | 0.55 | 0.52 | 0.11 |
| 0.55 | 0.73 | 0.79 | 0.75 | 0.69 | 0.17 |
| 0.60 | 0.77 | 0.85 | 0.82 | 0.73 | 0.17 |
| 0.65 | 0.77 | 0.88 | 0.85 | 0.72 | 0.17 |
| 0.70 | 0.72 | 0.87 | 0.87 | 0.73 | 0.20 |
| 0.75 | 0.62 | 0.83 | 0.86 | 0.71 | 0.19 |

| Pair | Mean ELF where the density is least |
| --- | --- |
| Zn–As | 0.45 |
| Zn–Se | 0.30 |
| Na–Se | 0.03 |
| Na–As | 0.03 |
| Na–Zn | 0.02 |

Its maxima above 0.6 that lie over 0.45 Å from every nucleus mark bonding pairs, lone pairs, or the closed outer shell of an anion or a cation. One this close to a heavy atom can lie inside its core. In a void with almost no density the function is unreliable. Those over 0.5 Å beyond the nearest atom's covalent radius aren't listed. This is the highest beside each site.

| Nearest site | ELF | Fractional position | Distance (Å) | Next nearest | Its distance (Å) |
| --- | --- | --- | --- | --- | --- |
| Se1 | 0.91 | 0.417 0.208 0.793 | 0.88 | Na2 | 2.53 |
| Se2 | 0.90 | 0.292 0.417 0.129 | 0.85 | Na3 | 2.55 |
| Se3 | 0.90 | 0.167 0.625 0.457 | 0.83 | Na1 | 2.53 |
| As3 | 0.77 | 0.667 0.292 0.257 | 0.89 | Zn5 | 1.56 |
| As1 | 0.77 | 0.917 0.542 0.593 | 0.93 | Zn1 | 1.46 |
| As2 | 0.77 | 0.000 0.875 0.879 | 1.24 | Na2 | 2.20 |

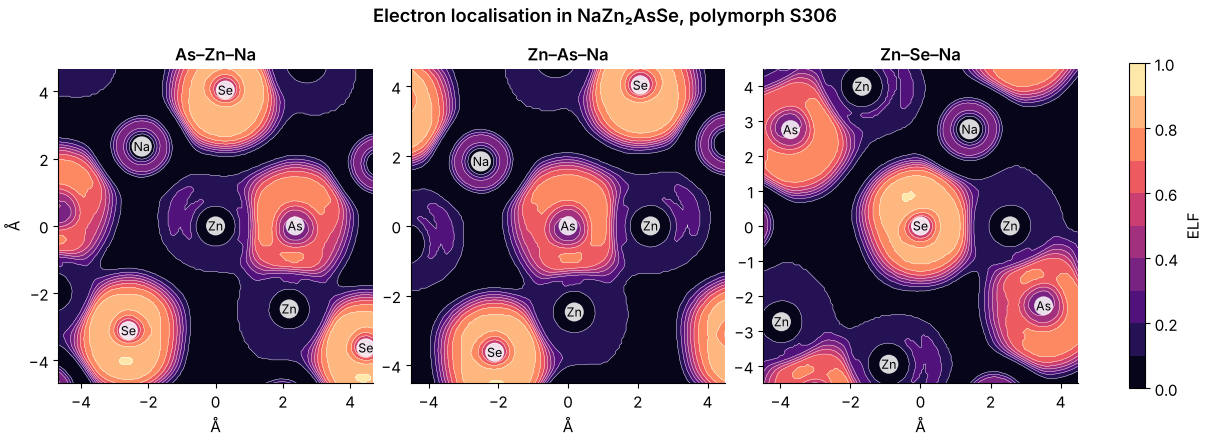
The electron localisation function of the valence electrons in planes through As–Zn–Na, Zn–As–Na and Zn–Se–Na. Atoms within 0.35 Å of a plane are labelled, and values inside their cores mean nothing. Any specks or ragged edges where the density is low are numerical noise.

VASP averages an electron's electrostatic energy in the smooth density over a small sphere round each nucleus. Between atoms of one element, a lower energy tends to bind the core electrons more tightly. It isn't a core level, which also feels exchange and correlation, and the true shape of the atom's own shells inside its sphere. So calculated core levels can split by more or less. These are VASP's values in eV, with the atoms in order of atomic number.

```
 average (electrostatic) potential at core
       1 -51.7048       2 -51.4613       3 -51.6266       4 -71.2307       5 -71.0581
       6 -71.1144       7 -71.3553       8 -71.2167       9 -71.4570      10 -37.9404
      11 -37.8327      12 -37.9369      13 -59.1985      14 -59.6215      15 -59.7236
```

| Site | Energy at the core (eV) | Below the element's mean (eV) | Madelung potential of the Bader charges (V) | Of the nominal charges (V) |
| --- | --- | --- | --- | --- |
| Na1 | -51.705 | +0.11 | -6.54 | -9.29 |
| Na2 | -51.461 | -0.14 | -6.19 | -11.58 |
| Na3 | -51.627 | +0.03 | -6.40 | -10.42 |
| Zn1 | -71.231 | -0.01 | -5.73 | -20.74 |
| Zn2 | -71.058 | -0.18 | -8.03 | -18.42 |
| Zn3 | -71.114 | -0.12 | -5.31 | -20.42 |
| Zn4 | -71.355 | +0.12 | -7.38 | -16.54 |
| Zn5 | -71.217 | -0.02 | -5.48 | -19.14 |
| Zn6 | -71.457 | +0.22 | -7.52 | -15.27 |
| As1 | -37.940 | +0.04 | +8.54 | +26.91 |
| As2 | -37.833 | -0.07 | +9.74 | +26.48 |
| As3 | -37.937 | +0.03 | +9.57 | +27.79 |
| Se1 | -59.199 | -0.32 | +8.25 | +16.98 |
| Se2 | -59.621 | +0.11 | +9.56 | +19.39 |
| Se3 | -59.724 | +0.21 | +9.42 | +20.67 |

The Madelung potentials are Ewald sums over point charges at the other nuclei. A higher one binds electrons more tightly, but it leaves out the atom's own charge and the shapes of its neighbours, so it need not follow small shifts. Their energy, E = ½ Σ qV, is -3.28 eV per atom with the Bader charges and -20.33 with the nominal ones.

## Thermal expansion and heat capacity of polymorph S306

The phonons here are calculated in the learned interatomic potential that was used for the structure search.

A harmonic crystal doesn't expand. A real one does because its frequencies change with strain, so that straining it can lower the phonons' free energy at the cost of some elastic energy. Two routes are taken. The first expands to first order about the static structure, which gives every direction. The second finds the least of the free energy over several volumes, which also gives the bulk modulus against temperature, but it keeps the static shape of the cell at each volume. Neither includes the change of frequency that the phonons' own amplitudes bring.

### Polymorph S306

The structure (R3m, 15 atoms) was taken from DFT and relaxed again in the learned potential, since phonons need a structure at rest in the forces that are used. Its volume went from 21.213 to 21.488 Å³ per atom, a change of 1.3%, and the furthest that an atom moved within the cell was 0.014 Å. The conventional cell is then a = 4.098, b = 4.098 and c = 66.475 Å, with α = 90.0°, β = 90.0° and γ = 120.0°.

The force constants come from moving each of the 15 atoms of the primitive cell by ±0.02 Å along three axes, in a supercell of 315 atoms whose shortest repeat is 18.8 Å. On a mesh of 20×20×4 wave vectors, which avoids Γ, the frequencies reach 8.77 THz and average 4.32 THz. The lowest is 0.19 THz, so none is imaginary.

The mesh's modes are spread as follows, per atom of the crystal. Each mode is divided among the elements by their shares of its kinetic energy.

| Frequency (THz) | All | Na | Zn | As | Se |
| --- | --- | --- | --- | --- | --- |
| 0.00 to 0.29 | 0.0005 | 0.0000 | 0.0002 | 0.0001 | 0.0001 |
| 0.29 to 0.58 | 0.0036 | 0.0003 | 0.0015 | 0.0009 | 0.0009 |
| 0.58 to 0.88 | 0.0100 | 0.0007 | 0.0044 | 0.0024 | 0.0026 |
| 0.88 to 1.17 | 0.0249 | 0.0015 | 0.0120 | 0.0054 | 0.0060 |
| 1.17 to 1.46 | 0.1157 | 0.0061 | 0.0829 | 0.0113 | 0.0154 |
| 1.46 to 1.75 | 0.1431 | 0.0055 | 0.0839 | 0.0265 | 0.0271 |
| 1.75 to 2.05 | 0.1629 | 0.0070 | 0.0766 | 0.0415 | 0.0379 |
| 2.05 to 2.34 | 0.1913 | 0.0073 | 0.1033 | 0.0422 | 0.0385 |
| 2.34 to 2.63 | 0.1293 | 0.0049 | 0.0789 | 0.0233 | 0.0222 |
| 2.63 to 2.92 | 0.1172 | 0.0099 | 0.0598 | 0.0173 | 0.0302 |
| 2.92 to 3.22 | 0.1328 | 0.0162 | 0.0662 | 0.0187 | 0.0318 |
| 3.22 to 3.51 | 0.0709 | 0.0460 | 0.0142 | 0.0065 | 0.0042 |
| 3.51 to 3.80 | 0.1295 | 0.0878 | 0.0215 | 0.0076 | 0.0126 |
| 3.80 to 4.09 | 0.1652 | 0.0985 | 0.0251 | 0.0126 | 0.0290 |
| 4.09 to 4.38 | 0.1335 | 0.0539 | 0.0249 | 0.0168 | 0.0380 |
| 4.38 to 4.68 | 0.3333 | 0.0890 | 0.0839 | 0.0155 | 0.1449 |
| 4.68 to 4.97 | 0.1166 | 0.0362 | 0.0318 | 0.0111 | 0.0374 |
| 4.97 to 5.26 | 0.1889 | 0.0593 | 0.0580 | 0.0256 | 0.0460 |
| 5.26 to 5.55 | 0.1322 | 0.0246 | 0.0520 | 0.0171 | 0.0386 |
| 5.55 to 5.85 | 0.0893 | 0.0202 | 0.0323 | 0.0101 | 0.0267 |
| 5.85 to 6.14 | 0.0103 | 0.0037 | 0.0039 | 0.0019 | 0.0008 |
| 6.14 to 6.43 | 0.1243 | 0.0106 | 0.0570 | 0.0518 | 0.0049 |
| 6.43 to 6.72 | 0.0612 | 0.0050 | 0.0273 | 0.0267 | 0.0022 |
| 6.72 to 7.02 | 0.0168 | 0.0017 | 0.0096 | 0.0052 | 0.0004 |
| 7.02 to 7.31 | 0.0257 | 0.0011 | 0.0138 | 0.0105 | 0.0002 |
| 7.31 to 7.60 | 0.0398 | 0.0008 | 0.0204 | 0.0184 | 0.0003 |
| 7.60 to 7.89 | 0.0371 | 0.0006 | 0.0185 | 0.0179 | 0.0002 |
| 7.89 to 8.18 | 0.0968 | 0.0006 | 0.0469 | 0.0491 | 0.0002 |
| 8.18 to 8.48 | 0.1318 | 0.0010 | 0.0598 | 0.0705 | 0.0005 |
| 8.48 to 8.77 | 0.0653 | 0.0004 | 0.0295 | 0.0353 | 0.0001 |

#### Heat capacity and entropy

With x = hν/kT, a mode adds k·x²eˣ/(eˣ − 1)² to the heat capacity, k[x/(eˣ − 1) − ln(1 − e⁻ˣ)] to the entropy, and hν/2 + kT ln(1 − e⁻ˣ) to the free energy. These are averaged over the mesh, and given per atom. The mean square frequency is 22.88 THz², which corresponds to a Debye temperature of (h/k)·√(5⟨ν²⟩/3) = 296 K.

| T (K) | Free energy (meV) | Energy (meV) | Entropy (k) | Cv (k) | Cv (J/(g K)) |
| --- | --- | --- | --- | --- | --- |
| 0 | 26.82 | 26.82 | 0.0000 | 0.0000 | 0.0000 |
| 30 | 26.67 | 27.23 | 0.2153 | 0.5071 | 0.0685 |
| 40 | 26.41 | 27.80 | 0.4032 | 0.8144 | 0.1101 |
| 50 | 25.97 | 28.63 | 0.6171 | 1.1090 | 0.1499 |
| 75 | 24.03 | 31.70 | 1.1867 | 1.7041 | 0.2303 |
| 100 | 20.87 | 35.82 | 1.7348 | 2.0966 | 0.2833 |
| 125 | 16.59 | 40.63 | 2.2318 | 2.3489 | 0.3174 |
| 150 | 11.30 | 45.88 | 2.6757 | 2.5143 | 0.3398 |
| 200 | −1.91 | 57.17 | 3.4284 | 2.7049 | 0.3655 |
| 250 | −18.05 | 69.06 | 4.0437 | 2.8038 | 0.3789 |
| 300 | −36.62 | 81.28 | 4.5603 | 2.8608 | 0.3866 |
| 350 | −57.25 | 93.68 | 5.0042 | 2.8964 | 0.3914 |
| 400 | −79.66 | 106.22 | 5.3926 | 2.9200 | 0.3946 |
| 450 | −103.65 | 118.84 | 5.7375 | 2.9364 | 0.3968 |
| 500 | −129.05 | 131.52 | 6.0476 | 2.9483 | 0.3984 |
| 600 | −183.56 | 157.00 | 6.5866 | 2.9639 | 0.4005 |
| 700 | −242.34 | 182.58 | 7.0443 | 2.9734 | 0.4018 |
| 800 | −304.79 | 208.23 | 7.4417 | 2.9796 | 0.4026 |
| 900 | −370.46 | 233.93 | 7.7929 | 2.9838 | 0.4032 |
| 1000 | −438.99 | 259.65 | 8.1075 | 2.9869 | 0.4036 |

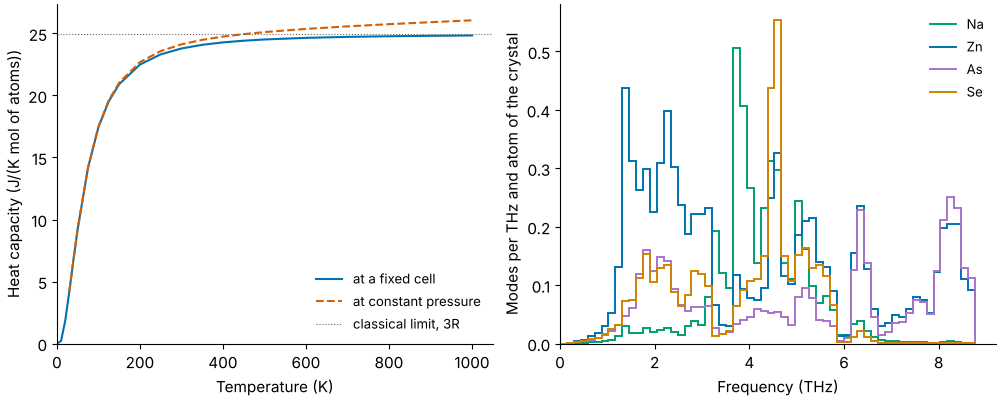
The lattice's heat capacity in S306 (left), and the density of the phonons from which it comes, divided among the elements by their shares of each mode's kinetic energy (right).

#### Stiffness

The cell was strained by ±0.6% in each of the six Voigt directions, with shears as engineering strains, and its atoms were relaxed each time. x, y and z are the Cartesian axes in which the conventional cell's unit vectors are a = (1.000, 0.000, 0.000), b = (−0.500, −0.866, 0.000), c = (0.000, 0.000, −1.000). Stresses are in GPa, and positive in tension.

| Strain | xx | yy | zz | yz | xz | xy | Energy (meV/atom) | Largest shift (Å) |
| --- | --- | --- | --- | --- | --- | --- | --- | --- |
| +xx | 0.684 | 0.248 | 0.086 | −0.007 | 0.000 | 0.000 | 0.277 | 0.012 |
| −xx | −0.704 | −0.255 | −0.088 | 0.006 | 0.000 | 0.000 | 0.282 | 0.013 |
| +yy | 0.246 | 0.686 | 0.086 | 0.007 | 0.000 | 0.000 | 0.277 | 0.012 |
| −yy | −0.257 | −0.702 | −0.088 | −0.005 | 0.000 | 0.000 | 0.281 | 0.013 |
| +zz | 0.084 | 0.084 | 0.355 | 0.000 | 0.000 | 0.000 | 0.143 | 0.010 |
| −zz | −0.090 | −0.090 | −0.363 | 0.000 | 0.000 | 0.000 | 0.146 | 0.010 |
| +yz | −0.007 | 0.006 | −0.002 | 0.098 | 0.000 | 0.000 | 0.039 | 0.009 |
| −yz | 0.006 | −0.007 | −0.002 | −0.096 | 0.000 | 0.000 | 0.039 | 0.010 |
| +xz | −0.001 | −0.001 | −0.002 | −0.001 | 0.097 | −0.006 | 0.039 | 0.009 |
| −xz | −0.001 | −0.001 | −0.002 | −0.001 | −0.097 | 0.006 | 0.039 | 0.009 |
| +xy | 0.000 | −0.002 | 0.000 | 0.000 | −0.006 | 0.221 | 0.089 | 0.009 |
| −xy | 0.000 | −0.002 | 0.000 | 0.000 | 0.006 | −0.221 | 0.089 | 0.009 |

Each column of the stiffness is the difference between two such stresses over 0.012. So C₁₁ = (0.684 − (−0.704))/0.012 = 115.6 GPa. Making the matrix symmetric and giving it the relaxed structure's symmetry changes no entry by more than 0.1 GPa.

| C (GPa) | xx | yy | zz | yz | xz | xy |
| --- | --- | --- | --- | --- | --- | --- |
| xx | 115.6 | 41.9 | 14.5 | −1.0 | 0.0 | 0.0 |
| yy | 41.9 | 115.6 | 14.5 | 1.0 | 0.0 | 0.0 |
| zz | 14.5 | 14.5 | 59.9 | 0.0 | 0.0 | 0.0 |
| yz | −1.0 | 1.0 | 0.0 | 16.2 | 0.0 | 0.0 |
| xz | 0.0 | 0.0 | 0.0 | 0.0 | 16.2 | −1.0 |
| xy | 0.0 | 0.0 | 0.0 | 0.0 | −1.0 | 36.8 |

Its least eigenvalue is 16.2 GPa, so it resists every strain. Its inverse is the compliance S, and one over the sum of S's upper left nine entries is the static bulk modulus under even pressure, 41.1 GPa.

#### Grüneisen parameters

The force constants were calculated again in each of the twelve strained cells. A mode with eigenvector e and angular frequency ω then has γᵢ = −⟨e|∂D/∂εᵢ|e⟩/(2ω²) = −∂ln ω/∂εᵢ, where D is the dynamical matrix, and its volume parameter is the mean of γ along x, y and z. The optical modes at Γ are these. Each tensor is given the relaxed structure's symmetry, since a supercell can have less. Modes within 0.005 THz share their mean. No separate long-range electric term is added to the phonons, so the splitting of longitudinal from transverse optical modes is missing at Γ and rough near it.

| Mode | THz | Mostly | γ xx | γ yy | γ zz | γ volume |
| --- | --- | --- | --- | --- | --- | --- |
| 4 | 0.73 | Zn 45% | 2.00 | 2.00 | 3.10 | 2.37 |
| 5 | 0.73 | Zn 45% | 2.00 | 2.00 | 3.10 | 2.37 |
| 6 | 0.86 | Zn 44% | 0.67 | 0.67 | 3.19 | 1.51 |
| 7 | 0.86 | Zn 44% | 0.67 | 0.67 | 3.19 | 1.51 |
| 8 | 1.40 | Zn 54% | 1.21 | 1.21 | 2.30 | 1.58 |
| 9 | 1.43 | Zn 45% | 0.38 | 0.38 | 0.41 | 0.39 |
| 10 | 1.43 | Zn 45% | 0.38 | 0.38 | 0.41 | 0.39 |
| 11 | 1.46 | Zn 54% | 0.87 | 0.87 | 1.53 | 1.09 |
| 12 | 1.53 | Zn 43% | 0.43 | 0.43 | 1.77 | 0.88 |
| 13 | 1.53 | Zn 43% | 0.43 | 0.43 | 1.77 | 0.88 |
| 14 | 1.76 | Zn 46% | 0.44 | 0.44 | 1.74 | 0.87 |
| 15 | 1.76 | Zn 46% | 0.44 | 0.44 | 1.74 | 0.87 |
| 16 | 2.06 | Zn 83% | 2.03 | 2.03 | 1.24 | 1.77 |
| 17 | 2.26 | Zn 80% | 1.64 | 1.64 | 2.13 | 1.80 |
| 18 | 2.37 | Zn 77% | −0.60 | −0.60 | 0.99 | −0.07 |
| 19 | 3.17 | Na 82% | 2.48 | 2.48 | 4.66 | 3.21 |
| 20 | 3.17 | Na 82% | 2.48 | 2.48 | 4.66 | 3.21 |
| 21 | 3.78 | Na 85% | 1.48 | 1.48 | 4.22 | 2.39 |
| 22 | 3.78 | Na 85% | 1.48 | 1.48 | 4.22 | 2.39 |
| 23 | 3.83 | Na 83% | 1.32 | 1.32 | 3.92 | 2.19 |
| 24 | 3.83 | Na 83% | 1.32 | 1.32 | 3.92 | 2.19 |
| 25 | 4.18 | Se 47% | 0.65 | 0.65 | 0.79 | 0.70 |
| 26 | 4.35 | Se 48% | 0.94 | 0.94 | 0.85 | 0.91 |
| 27 | 4.46 | Se 48% | 2.36 | 2.36 | 1.29 | 2.01 |
| 28 | 4.46 | Se 48% | 2.36 | 2.36 | 1.29 | 2.01 |
| 29 | 4.47 | Se 60% | 2.02 | 2.02 | 1.19 | 1.74 |
| 30 | 4.48 | Se 48% | 2.02 | 2.02 | 1.19 | 1.74 |
| 31 | 4.48 | Se 48% | 2.02 | 2.02 | 1.19 | 1.74 |
| 32 | 4.58 | Se 48% | 2.62 | 2.62 | 0.85 | 2.03 |
| 33 | 4.59 | Se 48% | 2.62 | 2.62 | 0.85 | 2.03 |
| 34 | 5.30 | Na 67% | 1.06 | 1.06 | 2.64 | 1.59 |
| 35 | 6.26 | Na 63% | 0.93 | 0.93 | 0.85 | 0.90 |
| 36 | 6.38 | Na 66% | 0.93 | 0.93 | 1.12 | 0.99 |
| 37 | 6.79 | Zn 57% | 0.37 | 0.37 | 1.26 | 0.67 |
| 38 | 7.10 | Zn 54% | 0.27 | 0.27 | 1.24 | 0.59 |
| 39 | 7.21 | Zn 44% | 0.36 | 0.36 | 1.39 | 0.70 |
| 40 | 8.10 | Zn 53% | 1.68 | 1.68 | −0.42 | 0.98 |
| 41 | 8.10 | Zn 53% | 1.68 | 1.68 | −0.42 | 0.98 |
| 42 | 8.12 | Zn 53% | 1.70 | 1.70 | −0.43 | 0.99 |
| 43 | 8.12 | Zn 53% | 1.70 | 1.70 | −0.43 | 0.99 |
| 44 | 8.50 | Zn 52% | 1.98 | 1.98 | −0.24 | 1.24 |
| 45 | 8.50 | Zn 52% | 1.98 | 1.98 | −0.24 | 1.24 |

Over the whole mesh, with the branches numbered by frequency at each wave vector:

| Branch | Range (THz) | Mean γ | Its standard deviation | Heat capacity at 300 K (k) | Mostly |
| --- | --- | --- | --- | --- | --- |
| 1 | 0.19 to 1.47 | −0.43 | 0.68 | 0.996 | Zn 75% |
| 2 | 0.22 to 1.56 | −0.23 | 0.36 | 0.996 | Zn 75% |
| 3 | 0.36 to 2.13 | −0.01 | 0.42 | 0.994 | Zn 48% |
| 4 | 0.59 to 2.21 | 0.14 | 0.42 | 0.994 | Zn 48% |
| 5 | 0.62 to 2.29 | 0.27 | 0.44 | 0.993 | Zn 49% |
| 6 | 0.90 to 2.36 | 0.23 | 0.44 | 0.992 | Zn 54% |
| 7 | 0.93 to 2.49 | 0.36 | 0.36 | 0.991 | Zn 53% |
| 8 | 1.04 to 2.62 | 0.48 | 0.29 | 0.991 | Zn 53% |
| 9 | 1.34 to 2.63 | 0.24 | 0.31 | 0.990 | Zn 59% |
| 10 | 1.35 to 2.78 | 0.37 | 0.24 | 0.988 | Zn 51% |
| 11 | 1.54 to 2.88 | 0.42 | 0.27 | 0.987 | Zn 53% |
| 12 | 1.56 to 3.09 | 0.34 | 0.39 | 0.986 | Zn 58% |
| 13 | 1.59 to 3.15 | 0.35 | 0.25 | 0.984 | Zn 50% |
| 14 | 1.76 to 3.22 | 0.42 | 0.24 | 0.983 | Zn 52% |
| 15 | 1.77 to 3.25 | 0.23 | 0.32 | 0.982 | Zn 56% |
| 16 | 2.08 to 3.75 | 2.31 | 0.50 | 0.977 | Na 71% |
| 17 | 2.22 to 3.92 | 1.76 | 0.27 | 0.973 | Na 59% |
| 18 | 2.37 to 3.97 | 1.71 | 0.43 | 0.972 | Na 56% |
| 19 | 3.17 to 4.09 | 1.95 | 0.50 | 0.970 | Na 63% |
| 20 | 3.18 to 4.32 | 1.62 | 0.47 | 0.967 | Na 56% |
| 21 | 3.74 to 4.37 | 1.62 | 0.35 | 0.965 | Na 55% |
| 22 | 3.78 to 4.47 | 1.74 | 0.22 | 0.963 | Na 45% |
| 23 | 3.80 to 4.57 | 1.79 | 0.21 | 0.962 | Na 45% |
| 24 | 3.83 to 4.59 | 1.85 | 0.19 | 0.961 | Na 45% |
| 25 | 4.05 to 4.68 | 1.71 | 0.35 | 0.959 | Se 42% |
| 26 | 4.32 to 4.79 | 1.80 | 0.28 | 0.957 | Se 47% |
| 27 | 4.46 to 4.90 | 1.94 | 0.19 | 0.956 | Se 45% |
| 28 | 4.46 to 4.96 | 1.84 | 0.22 | 0.955 | Se 37% |
| 29 | 4.48 to 5.02 | 1.71 | 0.25 | 0.953 | Se 40% |
| 30 | 4.50 to 5.09 | 1.72 | 0.23 | 0.952 | Se 36% |
| 31 | 4.53 to 5.19 | 1.48 | 0.27 | 0.947 | Zn 32% |
| 32 | 4.59 to 5.28 | 1.45 | 0.26 | 0.946 | Na 31% |
| 33 | 4.61 to 5.36 | 1.45 | 0.27 | 0.944 | Zn 31% |
| 34 | 5.28 to 5.56 | 1.23 | 0.22 | 0.940 | Zn 41% |
| 35 | 5.32 to 6.15 | 1.21 | 0.16 | 0.937 | Zn 36% |
| 36 | 5.53 to 6.57 | 1.21 | 0.09 | 0.932 | Zn 38% |
| 37 | 6.11 to 6.78 | 0.88 | 0.17 | 0.919 | Zn 49% |
| 38 | 6.18 to 7.04 | 0.86 | 0.18 | 0.917 | Zn 45% |
| 39 | 6.24 to 7.33 | 0.84 | 0.18 | 0.914 | Zn 44% |
| 40 | 6.78 to 8.10 | 1.08 | 0.04 | 0.883 | Zn 51% |
| 41 | 6.80 to 8.12 | 1.08 | 0.04 | 0.882 | Zn 51% |
| 42 | 6.83 to 8.39 | 1.16 | 0.17 | 0.877 | Zn 50% |
| 43 | 8.08 to 8.42 | 1.05 | 0.10 | 0.866 | As 54% |
| 44 | 8.09 to 8.50 | 1.12 | 0.12 | 0.865 | As 54% |
| 45 | 8.44 to 8.77 | 1.29 | 0.11 | 0.856 | As 54% |

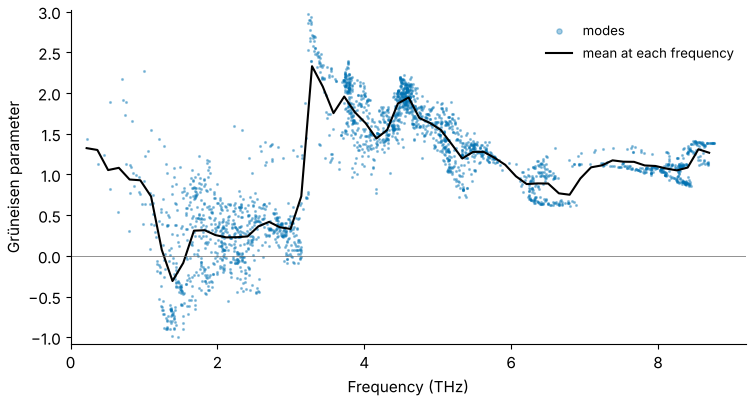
The volume Grüneisen parameters of 2,500 modes of S306 picked at random from the mesh, of which 12 lie outside the plot. A positive one softens as the crystal swells. Modes with a negative one hold 9.6% of the heat capacity at 300 K.

#### Expansion to first order

Warming at a fixed cell builds up a thermal pressure, positive in compression, whose slope with temperature is Σ c·γᵢ/V over the modes, where c is a mode's heat capacity. Letting the cell yield turns that into α = S·Σ c·γ/V. At 300 K, Cv = 2.8608 k per atom and V = 21.488 Å³ per atom, so Cv/V = 1.8382 MPa/K.

| Direction | γ, weighted by heat capacity | Thermal pressure's slope (MPa/K) | α (10⁻⁶/K) |
| --- | --- | --- | --- |
| xx | 1.088 | 2.000 | 10.41 |
| yy | 1.088 | 2.000 | 10.41 |
| zz | 0.973 | 1.788 | 24.81 |
| yz | 0.000 | 0.000 | 0.00 |
| xz | 0.000 | 0.000 | 0.00 |
| xy | 0.000 | 0.000 | 0.00 |

The first three add up to a volume coefficient of 45.6×10⁻⁶/K, and the shears are engineering strains. The tensor's principal values are 10.4, 10.4, 24.8×10⁻⁶/K. Zero-point motion alone swells the static cell by 0.54% in volume. The heat capacity at constant pressure adds T·V·α·C·α, which is 0.0402 k per atom at 300 K.

| T (K) | γ = αBV/Cv | α along a (10⁻⁶/K) | along b | along c | α volume | Volume over the static one (%) | Cp (J/(K mol of atoms)) |
| --- | --- | --- | --- | --- | --- | --- | --- |
| 30 | 0.430 | 0.63 | 0.63 | 2.14 | 3.41 | 0.543 | 4.216 |
| 40 | 0.624 | 1.42 | 1.42 | 5.10 | 7.94 | 0.548 | 6.773 |
| 50 | 0.760 | 2.41 | 2.41 | 8.36 | 13.17 | 0.559 | 9.226 |
| 75 | 0.921 | 4.80 | 4.80 | 14.93 | 24.53 | 0.607 | 14.193 |
| 100 | 0.976 | 6.58 | 6.58 | 18.79 | 31.96 | 0.678 | 17.487 |
| 125 | 0.997 | 7.80 | 7.80 | 21.01 | 36.60 | 0.764 | 19.619 |
| 150 | 1.007 | 8.62 | 8.62 | 22.34 | 39.58 | 0.860 | 21.030 |
| 200 | 1.016 | 9.59 | 9.59 | 23.75 | 42.94 | 1.067 | 22.686 |
| 250 | 1.019 | 10.11 | 10.11 | 24.43 | 44.65 | 1.287 | 23.578 |
| 300 | 1.021 | 10.41 | 10.41 | 24.81 | 45.63 | 1.513 | 24.120 |
| 350 | 1.021 | 10.60 | 10.60 | 25.04 | 46.24 | 1.742 | 24.482 |
| 400 | 1.022 | 10.72 | 10.72 | 25.19 | 46.64 | 1.975 | 24.744 |
| 450 | 1.022 | 10.81 | 10.81 | 25.30 | 46.92 | 2.208 | 24.945 |
| 500 | 1.023 | 10.87 | 10.87 | 25.37 | 47.12 | 2.444 | 25.107 |
| 600 | 1.023 | 10.96 | 10.96 | 25.47 | 47.38 | 2.916 | 25.364 |
| 700 | 1.023 | 11.01 | 11.01 | 25.53 | 47.54 | 3.391 | 25.569 |
| 800 | 1.023 | 11.04 | 11.04 | 25.56 | 47.65 | 3.867 | 25.746 |
| 900 | 1.023 | 11.06 | 11.06 | 25.59 | 47.72 | 4.344 | 25.906 |
| 1000 | 1.023 | 11.08 | 11.08 | 25.61 | 47.77 | 4.821 | 26.057 |

Under 30 K the mesh is too coarse for the few modes that count.

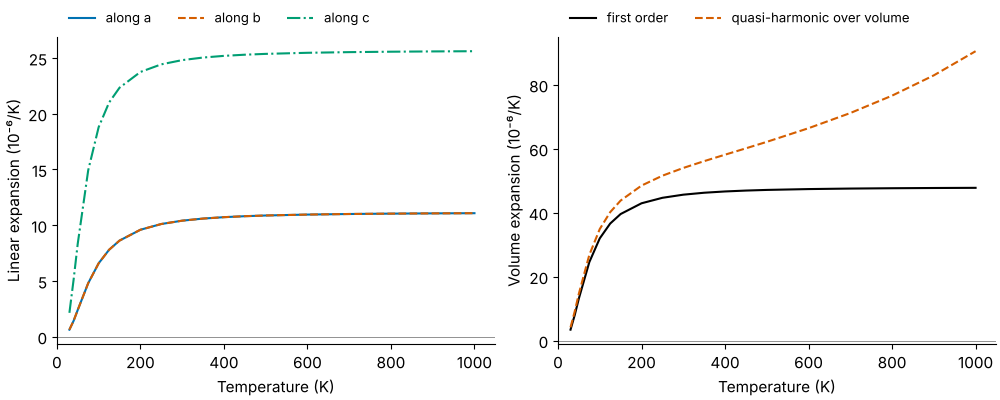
The coefficients of thermal expansion of S306, along the conventional cell's axes to first order (left) and of its volume (right). The quasi-harmonic curve ends where its least free energy leaves the volumes in the fit, or at 1,000 K.

#### The quasi-harmonic approximation over volume

At each of these volumes the cell's shape and the atoms were relaxed in the static potential, and the phonons were calculated again. Energies are in meV per atom, the static one being measured from the static minimum.

| Change (%) | Volume (Å³/atom) | Static energy | Static pressure (GPa) | Lowest mode (THz) | Mean (THz) | Phonons' free energy at 0 K | 300 K | 600 K | 900 K | In the fit |
| --- | --- | --- | --- | --- | --- | --- | --- | --- | --- | --- |
| −3.5 | 20.736 | 3.57 | 1.565 | 0.20 | 4.499 | 27.91 | −33.56 | −177.67 | −361.70 | yes |
| −2.0 | 21.058 | 1.14 | 0.862 | 0.20 | 4.422 | 27.43 | −34.90 | −180.24 | −365.53 | yes |
| −1.0 | 21.273 | 0.28 | 0.421 | 0.20 | 4.372 | 27.12 | −35.77 | −181.93 | −368.03 | yes |
| 0.0 | 21.488 | 0.00 | 0.000 | 0.19 | 4.324 | 26.82 | −36.62 | −183.56 | −370.46 | yes |
| 1.0 | 21.703 | 0.27 | −0.402 | 0.19 | 4.276 | 26.53 | −37.43 | −185.13 | −372.80 | yes |
| 2.0 | 21.918 | 1.07 | −0.789 | 0.18 | 4.229 | 26.23 | −38.26 | −186.73 | −375.19 | yes |
| 3.5 | 22.240 | 3.21 | −1.337 | 0.18 | 4.155 | 25.78 | −39.61 | −189.34 | −379.07 | yes |
| 5.0 | 22.562 | 6.42 | −1.849 | 0.17 | 4.084 | 25.33 | −40.95 | −191.93 | −382.94 | yes |
| 7.0 | 22.992 | 12.24 | −2.475 | 0.17 | 3.983 | 24.71 | −42.96 | −195.84 | −388.77 | yes |
| 9.5 | 23.529 | 21.70 | −3.146 | 0.14 | 3.858 | 23.93 | −45.67 | −201.13 | −396.66 | yes |

The static energy is fitted by a third-order Birch–Murnaghan curve, which gives the calculated pressures within 0.03 GPa, and the phonons' free energy by a parabola, which misses it at 300 K by at most 0.119 meV per atom. Their sum F is least at the equilibrium volume. There B = V·∂²F/∂V², α = (∂s/∂V)/B with s the entropy, and Cp = Cv + T·V·B·α².

| T (K) | Volume (Å³/atom) | B (GPa) | α volume (10⁻⁶/K) | The same to first order | Cp (J/(K mol of atoms)) |
| --- | --- | --- | --- | --- | --- |
| 0 | 21.6059 | 40.5 | 0.0 | 0.0 | 0.000 |
| 50 | 21.6101 | 40.3 | 14.7 | 13.2 | 9.298 |
| 75 | 21.6220 | 40.1 | 26.8 | 24.5 | 14.286 |
| 100 | 21.6388 | 39.8 | 34.9 | 32.0 | 17.580 |
| 125 | 21.6590 | 39.5 | 40.2 | 36.6 | 19.710 |
| 150 | 21.6821 | 39.2 | 43.8 | 39.6 | 21.120 |
| 200 | 21.7324 | 38.6 | 48.5 | 42.9 | 22.782 |
| 250 | 21.7868 | 37.9 | 51.6 | 44.6 | 23.689 |
| 300 | 21.8441 | 37.2 | 54.0 | 45.6 | 24.254 |
| 350 | 21.9041 | 36.5 | 56.1 | 46.2 | 24.648 |
| 400 | 21.9670 | 35.8 | 58.1 | 46.6 | 24.950 |
| 450 | 22.0319 | 35.1 | 60.1 | 46.9 | 25.201 |
| 500 | 22.0997 | 34.4 | 62.2 | 47.1 | 25.423 |
| 600 | 22.2421 | 32.9 | 66.4 | 47.4 | 25.831 |
| 700 | 22.3951 | 31.3 | 71.2 | 47.5 | 26.240 |
| 800 | 22.5613 | 29.7 | 76.6 | 47.6 | 26.687 |
| 900 | 22.7422 | 28.0 | 83.0 | 47.7 | 27.204 |
| 1000 | 22.9398 | 26.3 | 90.5 | 47.8 | 27.825 |

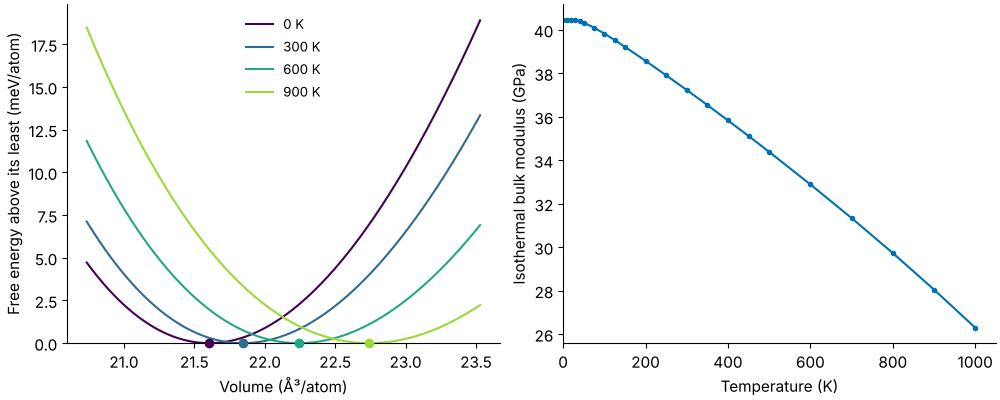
The fitted quasi-harmonic free energy of S306 against volume, each curve measured from its own lowest value, with a dot on each minimum that lies inside the range (left). The bulk modulus is the curvature at the minimum (right).

#### Error bars

The first-order calculation was repeated with a supercell of 180 atoms, a mesh of 14×14×2 and strains of ±1.0%. Its lowest mode is 0.34 THz. At 300 K the two runs give the following.

| Run | α along a (10⁻⁶/K) | along b | along c | α volume | γ = αBV/Cv | Static B (GPa) | Cp (J/(K mol of atoms)) | Entropy (J/(K mol of atoms)) |
| --- | --- | --- | --- | --- | --- | --- | --- | --- |
| Main | 10.41 | 10.41 | 24.81 | 45.63 | 1.02 | 41.12 | 24.12 | 37.92 |
| Repeated | 10.56 | 10.56 | 24.60 | 45.72 | 1.02 | 41.15 | 24.12 | 37.88 |

The fit over volume was repeated without an outer volume.

| Fit | B (GPa) | α volume (10⁻⁶/K) |
| --- | --- | --- |
| All volumes | 37.23 | 53.99 |
| Without the smallest | 36.87 | 53.14 |
| Without the largest | 37.94 | 52.57 |

The potential was tested against r²SCAN+rVV10 in a cell of 30 atoms of S306, at rest and with every atom moved at random by about 0.06 Å along each axis, one way and then the opposite way. The part of the forces that changes sign is harmonic, and the part that keeps its sign is anharmonic.

| Part | DFT's rms force (eV/Å) | The potential's over DFT's, by least squares | Rms miss |
| --- | --- | --- | --- |
| Harmonic | 0.4688 | 1.05 | 5% |
| Anharmonic | 0.0954 | 1.02 | 4% |

Scaling each set of constants to match DFT gives a further row. The expansion goes as the cubic constants over the square of the harmonic ones, γ as their plain ratio, B as the harmonic ones, and the entropy as −1.5R times their logarithm.

| Value | Source | Arithmetic | Change |
| --- | --- | --- | --- |
| Volume expansion, first order (10⁻⁶/K) | supercell, mesh and strain | 45.72 − 45.63 | 0.09 |
| Volume expansion, first order (10⁻⁶/K) | the two theories | 53.99 − 45.63 | 8.36 |
| Volume expansion, first order (10⁻⁶/K) | the overall force ratio to DFT | 45.63 × (1.05²/1.02 − 1) | 3.69 |
| Volume expansion, quasi-harmonic over volume (10⁻⁶/K) | the two theories | 45.63 − 53.99 | −8.36 |
| Volume expansion, quasi-harmonic over volume (10⁻⁶/K) | the fit's range | 52.57 − 53.99 | −1.42 |
| Volume expansion, quasi-harmonic over volume (10⁻⁶/K) | the overall force ratio to DFT | 53.99 × (1.05²/1.02 − 1) | 4.37 |
| Grüneisen parameter, αBV/Cv | supercell, mesh and strain | 1.02 − 1.02 | 0.00 |
| Grüneisen parameter, αBV/Cv | the two theories | 8.36 × 0.0224, which is BV/Cv in 10⁶ K | 0.19 |
| Grüneisen parameter, αBV/Cv | the overall force ratio to DFT | 1.02 × (1.05/1.02 − 1) | 0.03 |
| Cp (J/(K mol of atoms)) | supercell, mesh and strain | 24.12 − 24.12 | 0.00 |
| Cp (J/(K mol of atoms)) | the expansion's bar | 2 × 9.14/45.63 × 0.33, which is Cp − Cv | 0.13 |
| Vibrational entropy (J/(K mol of atoms)) | supercell, mesh and strain | 37.88 − 37.92 | −0.04 |
| Vibrational entropy (J/(K mol of atoms)) | the overall force ratio to DFT | 1.5R × ln 1.05 | 0.61 |
| Static bulk modulus (GPa) | supercell, mesh and strain | 41.15 − 41.12 | 0.03 |
| Static bulk modulus (GPa) | the overall force ratio to DFT | 41.12 × (1/1.05 − 1) | −1.96 |
| Bulk modulus, quasi-harmonic over volume (GPa) | the fit's range | 37.94 − 37.23 | 0.71 |
| Bulk modulus, quasi-harmonic over volume (GPa) | the overall force ratio to DFT | 37.23 × (1/1.05 − 1) | −1.77 |

A value's bar is the root of the sum of the squares of its changes, and at least one in the last place that is printed.

### The polymorph's values

| At 300 K | Value | Error bar | The bar covers |
| --- | --- | --- | --- |
| Volume expansion, first order (10⁻⁶/K) | 45.6 | ±9.1 | supercell, mesh and strain; the two theories; the overall force ratio to DFT |
| Volume expansion, quasi-harmonic over volume (10⁻⁶/K) | 54.0 | ±9.5 | the two theories; the fit's range; the overall force ratio to DFT |
| Grüneisen parameter, αBV/Cv | 1.02 | ±0.19 | supercell, mesh and strain; the two theories; the overall force ratio to DFT |
| Cp (J/(K mol of atoms)) | 24.12 | ±0.13 | supercell, mesh and strain; the expansion's bar |
| Vibrational entropy (J/(K mol of atoms)) | 37.92 | ±0.61 | supercell, mesh and strain; the overall force ratio to DFT |
| Static bulk modulus (GPa) | 41.1 | ±2.0 | supercell, mesh and strain; the overall force ratio to DFT |
| Bulk modulus, quasi-harmonic over volume (GPa) | 37.2 | ±1.9 | the fit's range; the overall force ratio to DFT |
| Cp (J/(g K)) | 0.392 | ±0.002 | supercell, mesh and strain; the expansion's bar |
| Debye temperature of the hot limit, from the mean square frequency (K) | 296 | not calculated | nothing |

The linear expansion of S306 at 300 K, to first order and in 10⁻⁶/K, is:

| Run | Along a | Along b | Along c | Least principal value | Middle | Greatest |
| --- | --- | --- | --- | --- | --- | --- |
| Main | 10.4 | 10.4 | 24.8 | 10.4 | 10.4 | 24.8 |
| Repeated with other settings | 10.6 | 10.6 | 24.6 | 10.6 | 10.6 | 24.6 |

As a test, six supercells were drawn from the harmonic phonons' own distribution of displacements, with zero-point motion. This is the rms force that the harmonic constants miss in them, as a share of the whole, at the first of 100, 300 and 600 K where it passes 40%. A large share need not shift an element's mean frequency much.

| T (K) | All atoms of S306 | Na | Zn | As | Se |
| --- | --- | --- | --- | --- | --- |
| 600 | 43% | 50% | 43% | 34% | 49% |

No bar covers anharmonicity beyond the quasi-harmonic level or the functional's error. The test against DFT enters only as overall ratios of the forces in a fixed cell, and strains nothing, so the potential's error can be far over these bars, most of all in the bulk modulus. In S306 43% of the rms force at 600 K isn't harmonic, so its values at that temperature and above are rough. No separate long-range electric term is added to the phonons, so the splitting of longitudinal from transverse optical modes is missing at Γ and rough near it. Values above room temperature assume that the phase survives.

The route over volume fits a parabola to the phonons' free energy and entropy. On the same volumes, other polynomials give:

| T (K) | Fit | Volume expansion (10⁻⁶/K) | Bulk modulus (GPa) |
| --- | --- | --- | --- |
| 900 | Parabola, as above | 83.0 | 28.0 |
| 900 | Cubic | 100.2 | 22.9 |
| 900 | Quartic | 102.6 | 22.9 |

So these quasi-harmonic values hang on the fit's order, which no bar covers. The higher orders also follow the noise more, so they don't replace the parabola's.

## Thermal conductivity of the lattice of polymorph S306

The phonons here are calculated in the learned interatomic potential that was used for the structure search.

Phonons carry heat in two ways. Each mode travels as a particle until it is scattered, which gives κ = Σ c·v·v·τ/V from its heat capacity c, group velocity v and lifetime τ. Where branches lie closer together than their widths, heat also passes between them like a wave. That second part, the coherence, comes from the terms of the Green–Kubo formula that join two different branches at one wave vector, each weighted by a Lorentzian of their difference in frequency with the sum of their widths. It is negligible in simple crystals, but its share grows with temperature, and it can dominate in large or soft cells. Both need the modes' widths, and so the cubic part of the energy.

### Polymorph S306

The structure (15 atoms in the primitive cell) is at rest in the potential, and its harmonic constants come from a supercell of 315 atoms.

#### How anharmonic it is

Six supercells were drawn at each temperature from the harmonic phonons' own distribution of displacements, with zero-point motion and without modes under 0.3 THz. The measure is the rms of the force that the harmonic constants miss, over the rms of the whole force. Perturbation theory is taken here to be rough where that passes 0.4.

| T (K) | All atoms | Na | Zn | As | Se |
| --- | --- | --- | --- | --- | --- |
| 100 | 0.175 | 0.186 | 0.182 | 0.158 | 0.188 |
| 300 | 0.279 | 0.313 | 0.291 | 0.242 | 0.308 |
| 600 | 0.427 | 0.496 | 0.432 | 0.342 | 0.493 |

#### Third-order force constants

Each atom of the primitive cell was moved by ±0.03 Å along each axis, together with each atom within 6.44 Å of it, in a supercell of 180 atoms. That took 26,748 supercells. From the force F on a third atom, Φ = −[F(+,+) − F(+,−) − F(−,+) + F(−,−)]/(4h²), where h is the step. The constants were kept for the 19,161 ordered sets of three atoms, the first in the primitive cell, that all lie within that range of one another. They should not depend on the order of the three, and averaging over the orders changed them by 1.08%. They should also sum to zero over any one atom, since moving the whole crystal costs nothing. The cut-off breaks that rule slightly, and restoring it changed them by 0.94%.

#### Widths

A mode decays into two others, or merges with one, at a rate given by the golden rule, and its width is that rate over 2π. The sum runs over a mesh of 507 wave vectors, of which 56 are distinct, with tetrahedra for the conservation of energy. Natural isotopes add a width that doesn't depend on temperature. Widths here are full widths in THz, and a lifetime is τ = 1/(2π × width). These are the optical modes at Γ. The rule fails for a mode that is wider than its frequency, and overstates the isotopes' width in a flat branch. Modes within 0.005 THz, as those are that symmetry makes equal, share their mean width. No separate long-range electric term is added to the phonons, so the splitting of longitudinal from transverse optical modes is missing at Γ and rough near it.

| Mode | THz | Width at 100 K | 300 K | 600 K | From isotopes | Lifetime at 300 K (ps) |
| --- | --- | --- | --- | --- | --- | --- |
| 4 | 0.73 | 0.0102 | 0.0390 | 0.0799 | 0.0000 | 4.08 |
| 5 | 0.73 | 0.0102 | 0.0390 | 0.0799 | 0.0000 | 4.08 |
| 6 | 0.86 | 0.0067 | 0.0266 | 0.0547 | 0.0000 | 5.98 |
| 7 | 0.86 | 0.0067 | 0.0266 | 0.0547 | 0.0000 | 5.98 |
| 8 | 1.40 | 0.0045 | 0.0173 | 0.0354 | 0.0010 | 8.70 |
| 9 | 1.43 | 0.0066 | 0.0238 | 0.0486 | 0.0001 | 6.64 |
| 10 | 1.43 | 0.0066 | 0.0238 | 0.0486 | 0.0001 | 6.64 |
| 11 | 1.46 | 0.0047 | 0.0174 | 0.0356 | 0.0013 | 8.50 |
| 12 | 1.53 | 0.0084 | 0.0323 | 0.0662 | 0.0002 | 4.90 |
| 13 | 1.53 | 0.0084 | 0.0323 | 0.0662 | 0.0002 | 4.90 |
| 14 | 1.76 | 0.0097 | 0.0375 | 0.0771 | 0.0004 | 4.20 |
| 15 | 1.76 | 0.0097 | 0.0375 | 0.0771 | 0.0004 | 4.20 |
| 16 | 2.06 | 0.0290 | 0.1020 | 0.2076 | 0.0006 | 1.55 |
| 17 | 2.26 | 0.0239 | 0.0838 | 0.1704 | 0.0009 | 1.88 |
| 18 | 2.37 | 0.0180 | 0.0648 | 0.1321 | 0.0029 | 2.35 |
| 19 | 3.17 | 0.0488 | 0.1671 | 0.3392 | 0.0002 | 0.952 |
| 20 | 3.17 | 0.0488 | 0.1671 | 0.3392 | 0.0002 | 0.952 |
| 21 | 3.78 | 0.0492 | 0.1595 | 0.3218 | 0.0008 | 0.993 |
| 22 | 3.78 | 0.0492 | 0.1595 | 0.3218 | 0.0008 | 0.993 |
| 23 | 3.83 | 0.0532 | 0.1739 | 0.3511 | 0.0006 | 0.912 |
| 24 | 3.83 | 0.0532 | 0.1739 | 0.3511 | 0.0006 | 0.912 |
| 25 | 4.18 | 0.0159 | 0.0487 | 0.0978 | 0.0048 | 2.98 |
| 26 | 4.35 | 0.0156 | 0.0470 | 0.0942 | 0.0025 | 3.21 |
| 27 | 4.46 | 0.0399 | 0.1214 | 0.2433 | 0.0073 | 1.24 |
| 28 | 4.46 | 0.0399 | 0.1214 | 0.2433 | 0.0073 | 1.24 |
| 29 | 4.48 | 0.0438 | 0.1336 | 0.2678 | 0.0069 | 1.13 |
| 30 | 4.48 | 0.0438 | 0.1336 | 0.2678 | 0.0069 | 1.13 |
| 31 | 4.48 | 0.0438 | 0.1336 | 0.2678 | 0.0069 | 1.13 |
| 32 | 4.58 | 0.0520 | 0.1512 | 0.3017 | 0.0529 | 0.780 |
| 33 | 4.58 | 0.0520 | 0.1512 | 0.3017 | 0.0529 | 0.780 |
| 34 | 5.30 | 0.0855 | 0.2389 | 0.4746 | 0.0005 | 0.665 |
| 35 | 6.26 | 0.1372 | 0.3662 | 0.7235 | 0.0097 | 0.423 |
| 36 | 6.38 | 0.1704 | 0.4533 | 0.8953 | 0.0049 | 0.347 |
| 37 | 6.79 | 0.0915 | 0.2424 | 0.4785 | 0.0021 | 0.651 |
| 38 | 7.10 | 0.0702 | 0.1826 | 0.3596 | 0.0014 | 0.865 |
| 39 | 7.21 | 0.0660 | 0.1688 | 0.3317 | 0.0011 | 0.937 |
| 40 | 8.10 | 0.0325 | 0.0798 | 0.1561 | 0.0066 | 1.84 |
| 41 | 8.10 | 0.0325 | 0.0798 | 0.1561 | 0.0066 | 1.84 |
| 42 | 8.12 | 0.0321 | 0.0789 | 0.1542 | 0.0092 | 1.81 |
| 43 | 8.12 | 0.0321 | 0.0789 | 0.1542 | 0.0092 | 1.81 |
| 44 | 8.50 | 0.0498 | 0.1208 | 0.2357 | 0.0206 | 1.13 |
| 45 | 8.50 | 0.0498 | 0.1208 | 0.2357 | 0.0206 | 1.13 |

Over the whole mesh at 300 K, with the branches numbered by frequency and the means weighted by heat capacity:

| Branch | Mean THz | Heat capacity (kJ/(m³ K)) | Mean speed (km/s) | Mean width (THz) | Particle conductivity (mW/(m K)) |
| --- | --- | --- | --- | --- | --- |
| 1 | 1.27 | 42.6 | 0.635 | 0.0483 | 110.4 |
| 2 | 1.37 | 42.6 | 0.529 | 0.0499 | 175.9 |
| 3 | 1.62 | 42.5 | 0.893 | 0.0330 | 86.1 |
| 4 | 1.70 | 42.6 | 1.058 | 0.0368 | 130.9 |
| 5 | 1.79 | 42.5 | 1.157 | 0.0386 | 234.6 |
| 6 | 1.90 | 42.5 | 1.016 | 0.0422 | 98.1 |
| 7 | 2.01 | 42.5 | 1.043 | 0.0464 | 98.2 |
| 8 | 2.09 | 42.4 | 0.960 | 0.0469 | 66.5 |
| 9 | 2.20 | 42.4 | 0.902 | 0.0497 | 58.2 |
| 10 | 2.35 | 42.3 | 1.152 | 0.0503 | 88.8 |
| 11 | 2.44 | 42.3 | 1.010 | 0.0612 | 68.6 |
| 12 | 2.54 | 42.2 | 1.189 | 0.0564 | 88.7 |
| 13 | 2.76 | 42.1 | 0.901 | 0.0648 | 51.6 |
| 14 | 2.81 | 42.1 | 0.948 | 0.0710 | 55.8 |
| 15 | 2.90 | 42.1 | 0.813 | 0.0662 | 42.6 |
| 16 | 3.30 | 41.8 | 0.779 | 0.1765 | 40.6 |
| 17 | 3.57 | 41.7 | 0.822 | 0.1428 | 42.0 |
| 18 | 3.64 | 41.6 | 0.822 | 0.1362 | 41.8 |
| 19 | 3.80 | 41.5 | 0.710 | 0.1573 | 29.9 |
| 20 | 3.93 | 41.4 | 0.774 | 0.1353 | 19.3 |
| 21 | 4.08 | 41.3 | 0.570 | 0.1388 | 9.3 |
| 22 | 4.18 | 41.3 | 0.572 | 0.1273 | 12.8 |
| 23 | 4.27 | 41.2 | 0.611 | 0.1206 | 17.4 |
| 24 | 4.34 | 41.2 | 0.623 | 0.1266 | 17.7 |
| 25 | 4.45 | 41.1 | 0.504 | 0.1126 | 9.1 |
| 26 | 4.55 | 41.0 | 0.394 | 0.1083 | 4.4 |
| 27 | 4.62 | 40.9 | 0.345 | 0.1257 | 3.0 |
| 28 | 4.68 | 40.9 | 0.412 | 0.1405 | 4.8 |
| 29 | 4.74 | 40.8 | 0.491 | 0.1312 | 7.8 |
| 30 | 4.79 | 40.8 | 0.533 | 0.1389 | 8.7 |
| 31 | 5.07 | 40.6 | 0.537 | 0.1588 | 6.9 |
| 32 | 5.13 | 40.5 | 0.469 | 0.1769 | 5.9 |
| 33 | 5.22 | 40.4 | 0.575 | 0.1989 | 6.3 |
| 34 | 5.40 | 40.3 | 0.530 | 0.1603 | 5.1 |
| 35 | 5.54 | 40.1 | 0.691 | 0.2122 | 6.1 |
| 36 | 5.74 | 39.9 | 0.772 | 0.2338 | 7.3 |
| 37 | 6.31 | 39.4 | 0.633 | 0.2055 | 4.9 |
| 38 | 6.42 | 39.3 | 0.801 | 0.2181 | 7.0 |
| 39 | 6.51 | 39.2 | 0.828 | 0.2206 | 7.5 |
| 40 | 7.68 | 37.8 | 1.000 | 0.1098 | 27.7 |
| 41 | 7.70 | 37.8 | 1.010 | 0.1105 | 27.4 |
| 42 | 7.88 | 37.6 | 1.296 | 0.1122 | 45.1 |
| 43 | 8.27 | 37.1 | 0.454 | 0.1120 | 4.7 |
| 44 | 8.32 | 37.0 | 0.401 | 0.1121 | 3.7 |
| 45 | 8.61 | 36.7 | 0.417 | 0.1130 | 3.9 |

The heat capacity comes to 1.84 MJ/(m³ K), and the last column to 1.89 W/(m K). The mean mode moves at 0.75 km/s and has a width of 0.12 THz, against a mean spacing between branches of 8.77/45 = 0.19 THz. Weighted by the particle conductivity, the median speed is 1.88 km/s, the median lifetime 4.1 ps and the median mean free path 7.1 nm.

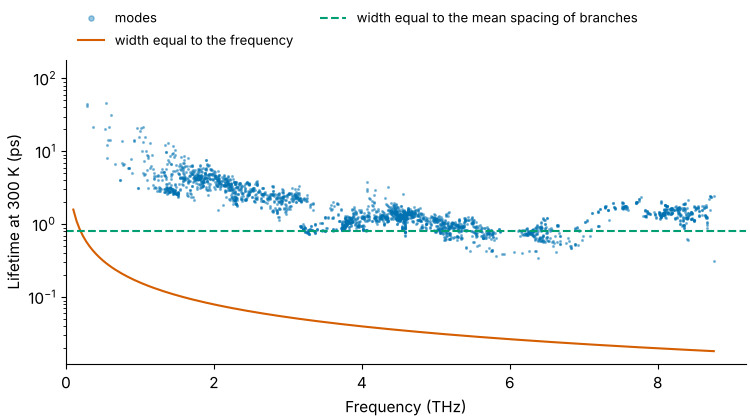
The lifetimes at 300 K of 2,500 modes of S306, picked at random from the mesh's distinct wave vectors. Modes below the dashed line overlap their neighbours, as do some above it where branches crowd. Below the solid line a mode would hardly oscillate, and none of those drawn lies there.

#### The conductivity

Conductivities are in W/(m K). x, y and z are the Cartesian axes in which the conventional cell's unit vectors are a = (1.000, 0.000, 0.000), b = (−0.500, −0.866, 0.000), c = (0.000, 0.000, −1.000).

| T (K) | xx | yy | zz | yz | xz | xy | Mean as particles | Mean between branches | Mean in total | Width ÷ frequency, capped at 100%, mean by heat capacity |
| --- | --- | --- | --- | --- | --- | --- | --- | --- | --- | --- |
| 50 | 19.432 | 19.432 | 5.063 | 0.000 | 0.000 | 0.000 | 14.609 | 0.033 | 14.642 | 0.3% |
| 100 | 8.148 | 8.148 | 1.546 | 0.000 | 0.000 | 0.000 | 5.838 | 0.110 | 5.947 | 0.9% |
| 150 | 5.425 | 5.425 | 0.981 | 0.000 | 0.000 | 0.000 | 3.786 | 0.158 | 3.944 | 1.3% |
| 200 | 4.149 | 4.149 | 0.758 | 0.000 | 0.000 | 0.000 | 2.831 | 0.187 | 3.019 | 1.8% |
| 300 | 2.891 | 2.891 | 0.562 | 0.000 | 0.000 | 0.000 | 1.893 | 0.221 | 2.114 | 2.7% |
| 400 | 2.260 | 2.260 | 0.474 | 0.000 | 0.000 | 0.000 | 1.424 | 0.240 | 1.664 | 3.6% |
| 500 | 1.879 | 1.879 | 0.424 | 0.000 | 0.000 | 0.000 | 1.142 | 0.252 | 1.394 | 4.5% |
| 600 | 1.624 | 1.624 | 0.392 | 0.000 | 0.000 | 0.000 | 0.953 | 0.260 | 1.213 | 5.4% |
| 750 | 1.367 | 1.367 | 0.361 | 0.000 | 0.000 | 0.000 | 0.764 | 0.268 | 1.032 | 6.7% |
| 900 | 1.195 | 1.195 | 0.341 | 0.000 | 0.000 | 0.000 | 0.637 | 0.273 | 0.910 | 8.1% |

At 300 K the principal values are 0.562, 2.89 and 2.89, and the terms between branches give 10% of the mean. From 300 to 600 K the mean goes as T to the power −0.80, where particles with a classical heat capacity would give −1. The value at 50 K hangs on few modes, and is the least sure.

With the heat capacity C, the mean conductivity gives the diffusivity κ/C, which sets how fast a change of temperature spreads, and the effusivity √(κC), which sets how much heat a surface takes up.

| T (K) | κ (W/(m K)) | C (MJ/(m³ K)) | Diffusivity (mm²/s) | Effusivity (W √s/(m² K)) |
| --- | --- | --- | --- | --- |
| 100 | 5.95 | 1.35 | 4.42 | 2830 |
| 300 | 2.11 | 1.84 | 1.15 | 1970 |
| 600 | 1.21 | 1.90 | 0.637 | 1520 |

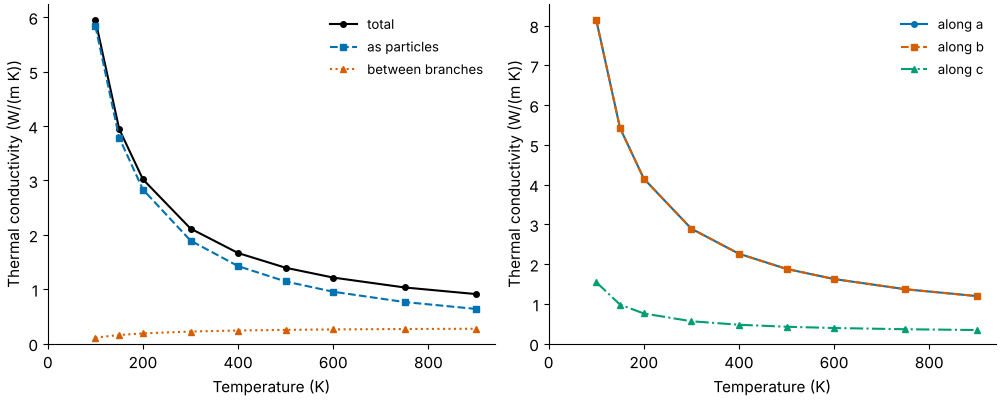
The lattice's thermal conductivity of S306, from the first run (on a mesh, with Lorentzian lines), as the mean over directions with its two parts (left), and in total along the conventional cell's axes (right).

#### Which phonons carry it

| Frequency (THz) | Particle conductivity at 300 K (mW/(m K)) |
| --- | --- |
| 0.00 to 0.44 | 28.6 |
| 0.44 to 0.88 | 162.2 |
| 0.88 to 1.31 | 338.4 |
| 1.31 to 1.75 | 197.4 |
| 1.75 to 2.19 | 356.9 |
| 2.19 to 2.63 | 286.3 |
| 2.63 to 3.07 | 148.4 |
| 3.07 to 3.50 | 67.6 |
| 3.50 to 3.94 | 46.1 |
| 3.94 to 4.38 | 47.9 |
| 4.38 to 4.82 | 40.8 |
| 4.82 to 5.26 | 20.6 |
| 5.26 to 5.69 | 13.1 |
| 5.69 to 6.13 | 6.0 |
| 6.13 to 6.57 | 15.2 |
| 6.57 to 7.01 | 7.1 |
| 7.01 to 7.45 | 26.7 |
| 7.45 to 7.88 | 54.5 |
| 7.88 to 8.32 | 22.6 |
| 8.32 to 8.76 | 6.7 |

| Mean free path up to (nm) | Share of the particle conductivity |
| --- | --- |
| 0.48 | 0.8% |
| 0.96 | 4.4% |
| 1.9 | 9.0% |
| 3.9 | 22.4% |
| 7.7 | 54.2% |
| 15 | 74.3% |
| 31 | 80.5% |
| 62 | 89.7% |

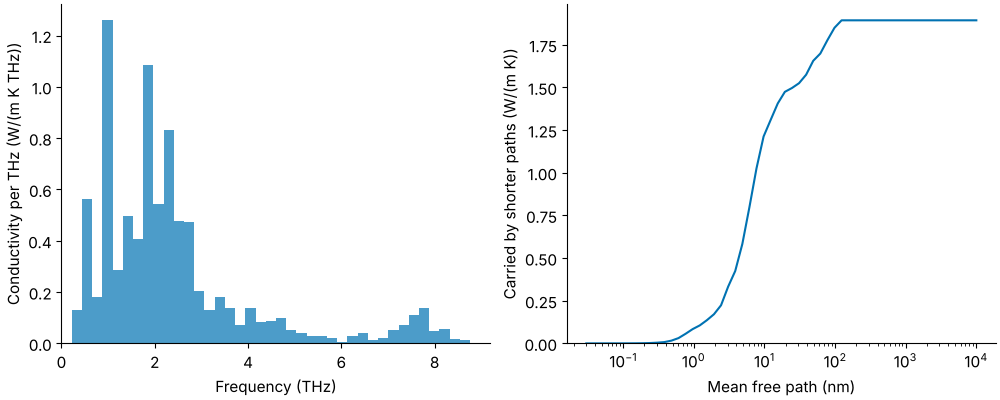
Which phonons of S306 carry the particle part of the conductivity at 300 K, by frequency (left) and accumulated over mean free path (right). Half of it comes from under 2.0 THz, and half from paths shorter than 7.1 nm.

Walls a distance L apart add a rate of about v/L to each mode. This is the mean conductivity with them, taking the terms between branches as unchanged, beside that of an isotopically pure crystal.

| T (K) | Large crystal | L = 10 nm | L = 30 nm | L = 100 nm | L = 1,000 nm | No isotopes |
| --- | --- | --- | --- | --- | --- | --- |
| 100 | 5.95 | 1.68 | 2.83 | 4.10 | 5.56 | 6.21 |
| 300 | 2.11 | 1.24 | 1.60 | 1.88 | 2.08 | 2.15 |
| 600 | 1.21 | 0.900 | 1.05 | 1.15 | 1.20 | 1.22 |

#### Convergence

At 300 K, as means over directions in W/(m K):

| Run | Wave vectors | Range of the constants (Å) | As particles | Between branches | Total |
| --- | --- | --- | --- | --- | --- |
| Main | 507 | 6.44 | 1.893 | 0.221 | 2.114 |
| Coarser mesh | 243 | 6.44 | 1.908 | 0.206 | 2.114 |
| Coarser mesh and shorter range | 243 | 5.27 | 1.926 | 0.206 | 2.131 |

The bar below also uses the test against r²SCAN+rVV10 that was made for the thermal expansion, in which the potential's harmonic forces were 1.05 times DFT's, and its anharmonic ones 1.02 times.

The runs' differences give an error bar on the mean at 300 K. Where the finer mesh gives more, what a mesh misses is taken to go as its spacing. The particle part goes as the harmonic constants to the power 3.5, over the square of the cubic ones, and the coherence roughly as the root of the harmonic ones. Scaling each set to match DFT's forces gives the last two rows.

| Source | Arithmetic | Change (W/(m K)) |
| --- | --- | --- |
| Mesh, carried on to an endless one | (2.114 − 2.114)/(∛(507/243) − 1) | 0.000 |
| Range of the constants | 2.131 − 2.114 | 0.017 |
| The potential against DFT, in the particle part | 1.893 × (1.02²/1.05^3.5 − 1) | −0.233 |
| The potential against DFT, in the coherence | 0.221 × (1/√1.05 − 1) | −0.005 |

The root of the sum of their squares is 0.234 W/(m K).

A finite mesh misses the longest sound waves, and relaxation times treat collisions that keep the crystal momentum as if they resisted the flow. Both tend to make the value too low, and leaving out four-phonon scattering and defects makes it too high.

### The polymorph's values

At 300 K the mean is 2.11 ± 0.23 W/(m K). That bar is the mean's alone, and covers the mesh and the range of the third-order constants, and the potential's difference from DFT. It doesn't cover the harmonic supercell's size, four-phonon scattering, the shift of frequencies with temperature or defects, which may matter more.

At 300 K S306 conducts 2.89, 2.89 and 0.562 W/(m K) along its conventional axes a, b and c. Half of its particle part comes from mean free paths under 7.1 nm, and grains of 30 nm would bring the mean down to 1.60 W/(m K).

In S306 43% of the rms force at 600 K isn't harmonic, so its values at that temperature and above are rough. No separate long-range electric term is added to the phonons, so the splitting of longitudinal from transverse optical modes is missing at Γ and rough near it. The values are for a perfect crystal, and assume that the phase survives at each temperature.



Further known sources of error: the mesh of k-points or wave vectors.

## Inelastic neutron scattering of polymorph S306

The phonons here are calculated in the learned interatomic potential that was used for the structure search.

A neutron that creates a phonon loses that phonon's energy, so the scattering at each momentum transfer Q maps the spectrum. For one mode of angular frequency ω and eigenvector e, the strength is |Σ b·exp(−Q·U·Q/2)·(Q·e)/√m|²·(n + 1)·ħ/(2ω). Σ runs over the primitive cell's N atoms, b is the natural element's coherent scattering length in pymatgen's table, U the atom's mean square displacement, m its mass and n the mode's occupation. The dynamical matrix is taken at Q with the atoms' positions in its phases, so e already holds the phase factor through which the atoms interfere. S(Q, E) is the sum of the strengths in an energy bin, averaged over the directions of Q, and divided by N and by the bin's width. Modes under 0.1 THz are left out.

### Polymorph S306

The phonons are the learned potential's, from a supercell of 315 atoms. In each of 40 shells of Q, 0.25 1/Å thick, 100 vectors were drawn at random. The table gives S(Q, E) in thousandths of fm² per meV and atom, averaged over ranges of Q in 1/Å. Empty rows are skipped. Below the optical modes the scattering comes from few of the vectors, and is the least sure. Warming fills the low modes, but its thermal factor also weakens every one-phonon line, so the warm spectrum can lie under the cold one at high energies.

| Energy (meV) | 20 K, Q 0 to 2 | 20 K, Q 2 to 4 | 20 K, Q 4 to 6 | 20 K, Q 6 to 8 | 20 K, Q 8 to 10 | 300 K, Q 2 to 10 |
| --- | --- | --- | --- | --- | --- | --- |
| 0.0 to 0.9 | 0.1 | 19.2 | 0.1 | 3.5 | 0.0 | 60.1 |
| 0.9 to 1.9 | 1.3 | 9.3 | 9.2 | 21.3 | 107.4 | 199.7 |
| 1.9 to 2.8 | 1.8 | 12.7 | 5.1 | 36.6 | 42.8 | 109.2 |
| 2.8 to 3.8 | 1.5 | 16.1 | 33.4 | 42.6 | 72.6 | 171.2 |
| 3.8 to 4.7 | 2.9 | 27.1 | 42.1 | 64.9 | 183.3 | 262.7 |
| 4.7 to 5.7 | 3.6 | 37.0 | 113.5 | 182.3 | 319.9 | 400.0 |
| 5.7 to 6.6 | 6.3 | 84.2 | 196.4 | 375.9 | 560.4 | 653.9 |
| 6.6 to 7.5 | 4.6 | 80.1 | 159.3 | 303.7 | 514.9 | 593.5 |
| 7.5 to 8.5 | 3.6 | 73.9 | 177.3 | 291.6 | 443.6 | 520.3 |
| 8.5 to 9.4 | 3.1 | 67.9 | 168.8 | 290.3 | 484.6 | 475.9 |
| 9.4 to 10.4 | 2.5 | 54.3 | 125.7 | 222.5 | 345.0 | 323.8 |
| 10.4 to 11.3 | 1.2 | 32.5 | 81.1 | 137.3 | 215.0 | 184.5 |
| 11.3 to 12.3 | 2.0 | 33.7 | 97.4 | 162.6 | 246.6 | 199.1 |
| 12.3 to 13.2 | 2.2 | 33.1 | 85.9 | 151.3 | 219.8 | 168.1 |
| 13.2 to 14.1 | 2.1 | 17.3 | 44.5 | 76.1 | 116.9 | 70.2 |
| 14.1 to 15.1 | 1.3 | 9.2 | 26.6 | 47.7 | 68.2 | 41.4 |
| 15.1 to 16.0 | 5.7 | 39.1 | 96.0 | 174.6 | 256.9 | 150.6 |
| 16.0 to 17.0 | 3.4 | 26.2 | 70.2 | 132.0 | 171.9 | 107.6 |
| 17.0 to 17.9 | 2.9 | 24.1 | 63.8 | 118.6 | 183.6 | 104.8 |
| 17.9 to 18.9 | 9.5 | 49.7 | 133.7 | 248.8 | 375.0 | 214.8 |
| 18.9 to 19.8 | 9.2 | 39.7 | 105.0 | 203.1 | 299.5 | 168.5 |
| 19.8 to 20.7 | 3.8 | 18.4 | 46.6 | 89.4 | 120.6 | 67.9 |
| 20.7 to 21.7 | 5.5 | 28.5 | 72.0 | 140.6 | 192.2 | 104.3 |
| 21.7 to 22.6 | 3.5 | 19.1 | 48.7 | 87.5 | 129.6 | 68.3 |
| 22.6 to 23.6 | 3.4 | 14.9 | 40.6 | 75.0 | 117.1 | 58.0 |
| 23.6 to 24.5 | 1.1 | 6.9 | 17.1 | 32.9 | 50.3 | 24.3 |
| 24.5 to 25.5 | 0.3 | 1.4 | 2.5 | 5.3 | 7.7 | 3.6 |
| 25.5 to 26.4 | 2.6 | 15.0 | 36.0 | 68.8 | 100.1 | 48.4 |
| 26.4 to 27.3 | 1.7 | 10.3 | 26.8 | 47.5 | 69.9 | 33.6 |
| 27.3 to 28.3 | 0.4 | 2.4 | 5.8 | 10.9 | 19.6 | 7.6 |
| 28.3 to 29.2 | 0.2 | 1.8 | 6.0 | 11.6 | 12.4 | 6.7 |
| 29.2 to 30.2 | 0.6 | 2.3 | 7.3 | 11.1 | 15.5 | 7.8 |
| 30.2 to 31.1 | 0.8 | 3.2 | 9.8 | 18.4 | 26.7 | 12.1 |
| 31.1 to 32.1 | 0.9 | 3.4 | 11.0 | 14.0 | 27.2 | 11.4 |
| 32.1 to 33.0 | 1.0 | 3.7 | 10.5 | 17.7 | 30.2 | 12.7 |
| 33.0 to 33.9 | 2.5 | 7.7 | 24.9 | 44.8 | 66.8 | 29.0 |
| 33.9 to 34.9 | 2.9 | 10.2 | 34.3 | 62.1 | 86.4 | 39.0 |
| 34.9 to 35.8 | 1.7 | 4.7 | 16.3 | 30.2 | 44.2 | 19.6 |
| 35.8 to 36.8 | 0.5 | 1.9 | 5.4 | 10.8 | 9.7 | 5.9 |

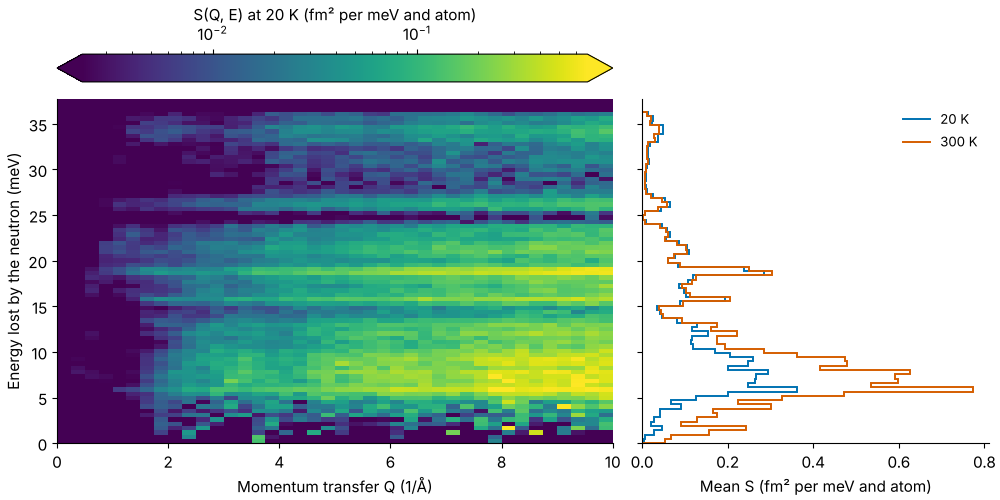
The coherent one-phonon scattering by a powder of S306 at 20 K (left, on a logarithmic scale), and its mean over Q from 2 to 10 1/Å at two temperatures (right). The speckle comes from sampling 100 vectors in each shell of Q.

These are the peaks of the mean spectrum at 20 K. A peak is a bin, 0.47 meV wide, that stands over three combined standard errors above the dip between it and any higher one. The search starts after the first bin that lies wholly above 0.1 THz, and at most the ten highest are listed.

| Energy (meV) | THz | S (fm² per meV and atom) | Standard error of S over ten batches of directions |
| --- | --- | --- | --- |
| 5.9 | 1.42 | 0.3608 | ±0.0091 |
| 9.2 | 2.22 | 0.2588 | ±0.0065 |
| 12.0 | 2.91 | 0.1539 | ±0.0064 |
| 15.8 | 3.82 | 0.1943 | ±0.0052 |
| 18.6 | 4.50 | 0.2856 | ±0.0066 |
| 21.0 | 5.07 | 0.1107 | ±0.0023 |
| 26.2 | 6.33 | 0.0663 | ±0.0025 |
| 34.2 | 8.26 | 0.0486 | ±0.0021 |

### Limits

As a test, six supercells were drawn from the harmonic phonons' own distribution of displacements, with zero-point motion. This is the rms force that the harmonic constants miss in them, as a share of the whole, at the first of 100, 300 and 600 K where it passes 40%. A large share need not shift an element's mean frequency much.

| T (K) | All atoms of S306 | Na | Zn | As | Se |
| --- | --- | --- | --- | --- | --- |
| 600 | 43% | 50% | 43% | 34% | 49% |

The bars cover the sampling alone. Incoherent scattering, absorption, scattering by several phonons and the modes' widths are left out, as is which Q and E an instrument can reach. In S306 43% of the rms force at 600 K isn't harmonic, so its values at that temperature and above are rough. No separate long-range electric term is added to the phonons, so the splitting of longitudinal from transverse optical modes is missing at Γ and rough near it.

## Powder patterns and thermal motion of polymorph S306

DFT here is VASP in r²SCAN+rVV10.

The phonons here are calculated in the learned interatomic potential that was used for the structure search.

A powder pattern is how a laboratory would recognise the phase. The lines' places follow from the cell by Bragg's law, λ = 2d sin θ, and their strengths from the structure factor F = Σ f·exp(−2π² g·U·g)·exp(2πi g·r), summed over the atoms. Here g is the reciprocal vector of length 1/d, r an atom's place, U its tensor of mean square displacements, and f its scattering strength. For X-rays f starts at the atomic number and falls with sin θ/λ, and for neutrons it's a fixed length, which doesn't grow with the atomic number. Both come from standard tables for neutral, natural atoms. The wavelength is set to λ = 1.5406 Å (copper Kα₁) throughout.

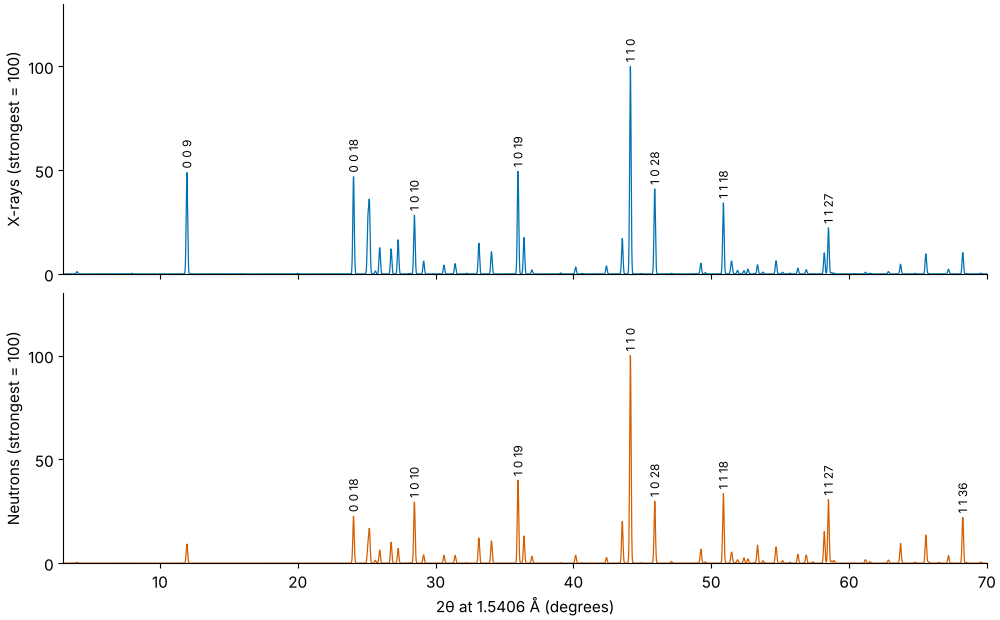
The calculated powder pattern of S306, for X-rays (top) and neutrons (bottom). Lines are given a full width of 0.12°, and some strong peaks are labelled, in the conventional cell of S306, by the reflection that adds the most at their top.

### Polymorph S306

DFT's static cell, in R3m, has a = 4.086, b = 4.086 and c = 66.028 Å, with α = 90.0°, β = 90.0° and γ = 120.0°. The thermal strain comes from the learned potential's phonons in twelve strained cells. To first order it is the elastic compliance times Σ E·γ/V, where E is a mode's energy with its zero-point part, γ its Grüneisen tensor and V the volume. At 300 K that gives 0.36%, 0.36% and 0.80% along a, b and c. The cell then has a = 4.100, b = 4.100 and c = 66.555 Å, with α = 90.0°, β = 90.0° and γ = 120.0°, which is 1.5% larger in volume. The fractional coordinates are left as DFT's.

#### Thermal motion

An atom of mass m has U = Σ E·e·e*/(m·ω²), averaged over the mesh's wave vectors and summed over the branches, where E is a mode's energy with its zero-point part and e the atom's part of its eigenvector. These come from the learned potential's harmonic phonons, on a mesh of 20×20×4. A finite mesh misses a little of the longest waves' motion. At 300 K the distinct sites have the following, in Å², with B = 8π²U for the mean.

| Element and Wyckoff letter | x | y | z | Least U | Middle | Greatest | Mean U | B |
| --- | --- | --- | --- | --- | --- | --- | --- | --- |
| Na a | 0.6667 | 0.3333 | 0.8346 | 0.0182 | 0.0220 | 0.0220 | 0.0208 | 1.64 |
| Na a | 0.3333 | 0.6667 | 0.9480 | 0.0171 | 0.0290 | 0.0290 | 0.0250 | 1.98 |
| Na a | 0.6667 | 0.3333 | 0.7246 | 0.0188 | 0.0227 | 0.0227 | 0.0214 | 1.69 |
| Zn a | 0.0000 | 0.0000 | 0.8678 | 0.0100 | 0.0100 | 0.0219 | 0.0140 | 1.10 |
| Zn a | 0.3333 | 0.6667 | 0.9027 | 0.0130 | 0.0155 | 0.0155 | 0.0147 | 1.16 |
| Zn a | 0.6667 | 0.3333 | 0.9831 | 0.0103 | 0.0103 | 0.0404 | 0.0203 | 1.61 |
| Zn a | 0.3333 | 0.6667 | 0.6817 | 0.0142 | 0.0160 | 0.0160 | 0.0154 | 1.22 |
| Zn a | 0.0000 | 0.0000 | 0.7597 | 0.0101 | 0.0101 | 0.0374 | 0.0192 | 1.52 |
| Zn a | 0.3333 | 0.6667 | 0.7916 | 0.0140 | 0.0160 | 0.0160 | 0.0153 | 1.21 |
| As a | 0.3333 | 0.6667 | 0.8652 | 0.0083 | 0.0083 | 0.0144 | 0.0104 | 0.82 |
| As a | 0.0000 | 0.0000 | 0.9778 | 0.0087 | 0.0087 | 0.0142 | 0.0105 | 0.83 |
| As a | 0.3333 | 0.6667 | 0.7544 | 0.0085 | 0.0085 | 0.0141 | 0.0103 | 0.82 |
| Se a | 0.6667 | 0.3333 | 0.9177 | 0.0100 | 0.0100 | 0.0136 | 0.0112 | 0.89 |
| Se a | 0.0000 | 0.0000 | 0.6966 | 0.0099 | 0.0099 | 0.0148 | 0.0116 | 0.91 |
| Se a | 0.0000 | 0.0000 | 0.8066 | 0.0099 | 0.0099 | 0.0149 | 0.0115 | 0.91 |

| T (K) | Mean U of Na | Mean U of Zn | Mean U of As | Mean U of Se |
| --- | --- | --- | --- | --- |
| 0 | 0.0057 | 0.0026 | 0.0018 | 0.0020 |
| 100 | 0.0089 | 0.0060 | 0.0039 | 0.0042 |
| 200 | 0.0154 | 0.0112 | 0.0071 | 0.0078 |
| 300 | 0.0224 | 0.0165 | 0.0104 | 0.0114 |
| 400 | 0.0295 | 0.0219 | 0.0138 | 0.0152 |
| 600 | 0.0439 | 0.0327 | 0.0206 | 0.0226 |
| 900 | 0.0657 | 0.0489 | 0.0308 | 0.0339 |

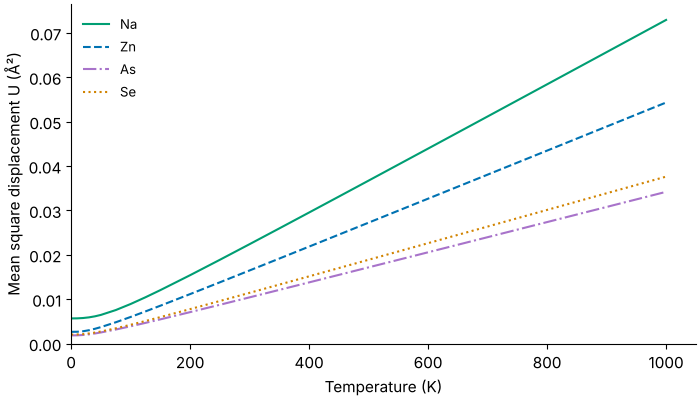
The harmonic mean square displacement along one direction in S306, averaged over directions and over each element's atoms. What remains at 0 K is zero-point motion.

#### The strongest X-ray line, worked through

For 1 1 0, d = 2.0502 Å, so 2θ = 44.14° and sin θ/λ = 0.2439 per Å. Each element's sum is over its atoms in the calculated cell of 15, and holds their phases and thermal factors.

| Element | f (electrons) | Sum, real part | Imaginary part |
| --- | --- | --- | --- |
| Na | 7.71 | 2.673 | 0.000 |
| Zn | 22.70 | 5.646 | 0.000 |
| As | 24.60 | 2.883 | 0.000 |
| Se | 25.22 | 2.863 | 0.000 |

Adding f times each sum gives |F| = 291.9 electrons. The line's strength is |F|² times the number of equivalent reflections, 6, times the Lorentz and polarisation factor (1 + cos²2θ)/(sin²θ·cos θ) = 11.6. Neutrons have the same form without the factor 1 + cos²2θ.

#### Lines

From 2θ = 3.1° to 70°, 48 distinct reflections reach 1% of the strongest for X-rays or for neutrons. Reflections that overlap are listed apart.

| h k l | d (Å) | 2θ (°) | Equivalents | X-ray F (electrons) | X-ray strength (strongest = 100) | Neutron F (fm) | Neutron strength (strongest = 100) |
| --- | --- | --- | --- | --- | --- | --- | --- |
| 0 0 3 | 22.1850 | 3.98 | 2 | 4.5 | 1.1 | 0.9 | 0.5 |
| 0 0 9 | 7.3950 | 11.96 | 2 | 89.2 | 48.8 | 12.6 | 9.2 |
| 0 0 18 | 3.6975 | 24.05 | 2 | 179.0 | 46.8 | 39.2 | 22.6 |
| 1 0 1 | 3.5460 | 25.09 | 6 | 78.7 | 24.8 | 14.2 | 8.3 |
| 0 1 2 | 3.5310 | 25.20 | 6 | 90.9 | 32.8 | 19.8 | 15.8 |
| 1 0 4 | 3.4729 | 25.63 | 6 | 19.2 | 1.4 | 5.9 | 1.4 |
| 0 1 5 | 3.4311 | 25.95 | 6 | 58.2 | 12.6 | 12.9 | 6.3 |
| 1 0 7 | 3.3266 | 26.78 | 6 | 58.8 | 12.1 | 16.8 | 10.1 |
| 0 1 8 | 3.2660 | 27.28 | 6 | 70.0 | 16.4 | 14.3 | 7.1 |
| 1 0 10 | 3.1330 | 28.47 | 6 | 96.0 | 28.3 | 30.3 | 29.4 |
| 0 1 11 | 3.0626 | 29.14 | 6 | 46.1 | 6.2 | 11.5 | 4.0 |
| 1 0 13 | 2.9179 | 30.61 | 6 | 40.3 | 4.3 | 11.6 | 3.8 |
| 0 1 14 | 2.8450 | 31.42 | 6 | 44.8 | 5.0 | 11.8 | 3.7 |
| 1 0 16 | 2.7008 | 33.14 | 6 | 81.8 | 14.8 | 22.4 | 12.1 |
| 0 1 17 | 2.6303 | 34.06 | 6 | 71.5 | 10.7 | 21.7 | 10.7 |
| 1 0 19 | 2.4938 | 35.98 | 6 | 163.4 | 49.3 | 43.9 | 39.8 |
| 0 0 27 | 2.4650 | 36.42 | 2 | 170.9 | 17.5 | 44.1 | 13.1 |
| 0 1 20 | 2.4282 | 36.99 | 6 | 33.7 | 2.0 | 12.9 | 3.3 |
| 0 1 23 | 2.2432 | 40.17 | 6 | 48.2 | 3.4 | 15.0 | 3.8 |
| 1 0 25 | 2.1301 | 42.40 | 6 | 54.8 | 3.9 | 13.3 | 2.7 |
| 0 1 26 | 2.0765 | 43.55 | 6 | 118.7 | 17.0 | 37.0 | 20.1 |
| 1 1 0 | 2.0502 | 44.14 | 6 | 291.9 | 100.0 | 83.6 | 100.0 |
| 1 1 9 | 1.9757 | 45.90 | 12 | 67.3 | 9.7 | 12.4 | 4.1 |
| 1 0 28 | 1.9753 | 45.91 | 6 | 170.8 | 31.3 | 43.9 | 25.8 |
| 0 0 36 | 1.8487 | 49.25 | 2 | 130.3 | 5.2 | 41.2 | 6.7 |
| 0 1 32 | 1.7947 | 50.84 | 6 | 36.9 | 1.2 | 9.7 | 1.1 |
| 1 1 18 | 1.7930 | 50.89 | 12 | 140.3 | 33.5 | 38.2 | 32.9 |
| 0 2 1 | 1.7749 | 51.44 | 6 | 62.2 | 3.2 | 14.1 | 2.2 |
| 2 0 2 | 1.7730 | 51.50 | 6 | 70.4 | 4.1 | 19.0 | 4.0 |
| 2 0 5 | 1.7600 | 51.91 | 6 | 45.2 | 1.7 | 12.4 | 1.7 |
| 0 2 7 | 1.7454 | 52.38 | 6 | 44.5 | 1.6 | 15.6 | 2.6 |
| 2 0 8 | 1.7364 | 52.67 | 6 | 54.3 | 2.3 | 13.7 | 2.0 |
| 0 2 10 | 1.7155 | 53.36 | 6 | 75.1 | 4.3 | 28.7 | 8.5 |
| 2 0 11 | 1.7037 | 53.76 | 6 | 34.0 | 0.9 | 10.5 | 1.1 |
| 0 2 13 | 1.6775 | 54.67 | 6 | 31.7 | 0.7 | 11.0 | 1.2 |
| 0 1 35 | 1.6764 | 54.71 | 6 | 89.4 | 5.8 | 26.3 | 6.9 |
| 2 0 14 | 1.6633 | 55.18 | 6 | 34.4 | 0.8 | 11.1 | 1.2 |
| 0 2 16 | 1.6330 | 56.29 | 6 | 64.2 | 2.8 | 21.2 | 4.3 |
| 2 0 17 | 1.6170 | 56.90 | 6 | 56.2 | 2.1 | 20.5 | 3.9 |
| 0 2 19 | 1.5837 | 58.21 | 6 | 127.0 | 10.1 | 40.9 | 15.2 |
| 1 1 27 | 1.5763 | 58.51 | 12 | 133.9 | 22.2 | 41.3 | 30.6 |
| 2 0 20 | 1.5665 | 58.91 | 6 | 27.5 | 0.5 | 12.2 | 1.3 |
| 2 0 23 | 1.5134 | 61.19 | 6 | 38.5 | 0.8 | 14.0 | 1.6 |
| 0 2 25 | 1.4771 | 62.86 | 6 | 44.9 | 1.1 | 12.7 | 1.3 |
| 2 0 26 | 1.4589 | 63.74 | 6 | 95.6 | 4.7 | 34.7 | 9.5 |
| 0 2 28 | 1.4225 | 65.57 | 6 | 141.8 | 9.7 | 42.2 | 13.6 |
| 0 1 44 | 1.3916 | 67.22 | 6 | 71.1 | 2.3 | 22.4 | 3.7 |
| 1 1 36 | 1.3730 | 68.26 | 12 | 107.8 | 10.3 | 39.1 | 22.0 |

### Limits

As a test, six supercells were drawn from the harmonic phonons' own distribution of displacements, with zero-point motion. This is the rms force that the harmonic constants miss in them, as a share of the whole, at the first of 100, 300 and 600 K where it passes 40%. A large share need not shift an element's mean frequency much.

| T (K) | All atoms of S306 | Na | Zn | As | Se |
| --- | --- | --- | --- | --- | --- |
| 600 | 43% | 50% | 43% | 34% | 49% |

Texture, absorption, anomalous scattering and diffuse scattering are left out. In S306 43% of the rms force at 600 K isn't harmonic, so its values at that temperature and above are rough. No separate long-range electric term is added to the phonons, so the splitting of longitudinal from transverse optical modes is missing at Γ and rough near it.

## Local structure and the atoms' vibrations of polymorph S306

The phonons here are calculated in the learned interatomic potential that was used for the structure search.

Total scattering and X-ray absorption fine structure see distances between atoms, blurred by vibration. Neighbours tend to move together, so the blur is less than their separate motions would give. For two atoms joined by the unit vector d, the mean square relative displacement is σ² = d·U₁·d + d·U₂·d − 2⟨(d·u₁)(d·u₂)⟩, where U is an atom's own mean square displacement and the last term is summed over all the phonons with their phases.

### Polymorph S306

The phonons are the learned potential's, from a supercell of 315 atoms and a mesh of 20×20×4 wave vectors. Distances are those of its static structure, with no thermal expansion.

#### Near contacts

Each row is a set of contacts that symmetry makes equal, in the first shell of its two elements. Two elements are listed if their shortest distance is within 1.25 times the larger of their nearest-neighbour distances. A shell ends at the widest gap in their distances that begins within 1.35 times the shortest. σ² is in Å². The last column is the share of the two atoms' separate motion at 300 K that their moving together removes.

| Pair | Length (Å) | In the primitive cell | σ² at 20 K | σ² at 100 K | σ² at 200 K | σ² at 300 K | σ² at 450 K | σ² at 600 K | Correlation |
| --- | --- | --- | --- | --- | --- | --- | --- | --- | --- |
| Na–Zn | 3.007 | 1 | 0.0056 | 0.0070 | 0.0109 | 0.0154 | 0.0225 | 0.0297 | 49% |
| Na–Zn | 3.252 | 3 | 0.0070 | 0.0100 | 0.0168 | 0.0243 | 0.0358 | 0.0474 | 32% |
| Na–Zn | 3.333 | 3 | 0.0078 | 0.0127 | 0.0221 | 0.0322 | 0.0476 | 0.0631 | 33% |
| Na–Zn | 3.336 | 3 | 0.0077 | 0.0122 | 0.0213 | 0.0309 | 0.0457 | 0.0607 | 30% |
| Na–Zn | 3.699 | 3 | 0.0072 | 0.0106 | 0.0179 | 0.0259 | 0.0381 | 0.0505 | 25% |
| Na–Zn | 3.701 | 3 | 0.0073 | 0.0108 | 0.0183 | 0.0264 | 0.0390 | 0.0517 | 25% |
| Na–As | 3.089 | 3 | 0.0069 | 0.0101 | 0.0170 | 0.0246 | 0.0363 | 0.0481 | 30% |
| Na–As | 3.092 | 3 | 0.0066 | 0.0094 | 0.0157 | 0.0226 | 0.0333 | 0.0441 | 29% |
| Na–As | 3.127 | 3 | 0.0067 | 0.0095 | 0.0160 | 0.0230 | 0.0339 | 0.0449 | 27% |
| Na–Se | 3.008 | 3 | 0.0065 | 0.0088 | 0.0145 | 0.0209 | 0.0307 | 0.0406 | 36% |
| Na–Se | 3.011 | 3 | 0.0066 | 0.0090 | 0.0148 | 0.0213 | 0.0314 | 0.0416 | 35% |
| Na–Se | 3.111 | 3 | 0.0073 | 0.0110 | 0.0190 | 0.0275 | 0.0406 | 0.0539 | 23% |
| Zn–As | 2.373 | 3 | 0.0019 | 0.0021 | 0.0028 | 0.0038 | 0.0054 | 0.0071 | 79% |
| Zn–As | 2.394 | 3 | 0.0020 | 0.0023 | 0.0032 | 0.0043 | 0.0061 | 0.0080 | 78% |
| Zn–As | 2.394 | 3 | 0.0020 | 0.0023 | 0.0032 | 0.0043 | 0.0061 | 0.0080 | 78% |
| Zn–As | 2.473 | 1 | 0.0024 | 0.0028 | 0.0041 | 0.0056 | 0.0082 | 0.0107 | 80% |
| Zn–As | 2.474 | 1 | 0.0024 | 0.0028 | 0.0041 | 0.0057 | 0.0082 | 0.0107 | 80% |
| Zn–As | 2.494 | 1 | 0.0026 | 0.0030 | 0.0045 | 0.0062 | 0.0091 | 0.0119 | 77% |
| Zn–Se | 2.563 | 3 | 0.0031 | 0.0041 | 0.0068 | 0.0097 | 0.0142 | 0.0188 | 63% |
| Zn–Se | 2.563 | 3 | 0.0031 | 0.0041 | 0.0068 | 0.0097 | 0.0142 | 0.0188 | 63% |
| Zn–Se | 2.564 | 3 | 0.0031 | 0.0040 | 0.0065 | 0.0093 | 0.0137 | 0.0181 | 64% |
| Zn–Se | 3.097 | 1 | 0.0077 | 0.0198 | 0.0379 | 0.0564 | 0.0843 | 0.1123 | −2% |
| Zn–Se | 3.097 | 1 | 0.0075 | 0.0187 | 0.0358 | 0.0533 | 0.0796 | 0.1059 | −2% |

Where a shell is narrow, a measurement sees its thermal σ² and the static variance of its lengths added together. By kind, and split at any gap of over 0.2 Å, these are:

| Pair | Contacts in the primitive cell | Mean length (Å) | Static variance (Å²) | Thermal σ² at 20 K (Å²) | At 300 K | Range of lengths (Å) | Range of σ² at 300 K |
| --- | --- | --- | --- | --- | --- | --- | --- |
| Na–Zn from 3.01 Å | 1 | 3.007 | 0.0000 | 0.0056 | 0.0154 | 3.007 to 3.007 | 0.0154 to 0.0154 |
| Na–Zn from 3.25 Å | 9 | 3.307 | 0.0015 | 0.0075 | 0.0291 | 3.252 to 3.336 | 0.0243 to 0.0322 |
| Na–Zn from 3.70 Å | 6 | 3.700 | 0.0000 | 0.0072 | 0.0261 | 3.699 to 3.701 | 0.0259 to 0.0264 |
| Na–As | 9 | 3.103 | 0.0003 | 0.0067 | 0.0234 | 3.089 to 3.127 | 0.0226 to 0.0246 |
| Na–Se | 9 | 3.043 | 0.0023 | 0.0068 | 0.0232 | 3.008 to 3.111 | 0.0209 to 0.0275 |
| Zn–As | 12 | 2.410 | 0.0017 | 0.0021 | 0.0046 | 2.373 to 2.494 | 0.0038 to 0.0062 |
| Zn–Se from 2.56 Å | 9 | 2.563 | 0.0000 | 0.0031 | 0.0096 | 2.563 to 2.564 | 0.0093 to 0.0097 |
| Zn–Se from 3.10 Å | 2 | 3.097 | 0.0000 | 0.0076 | 0.0548 | 3.097 to 3.097 | 0.0533 to 0.0564 |

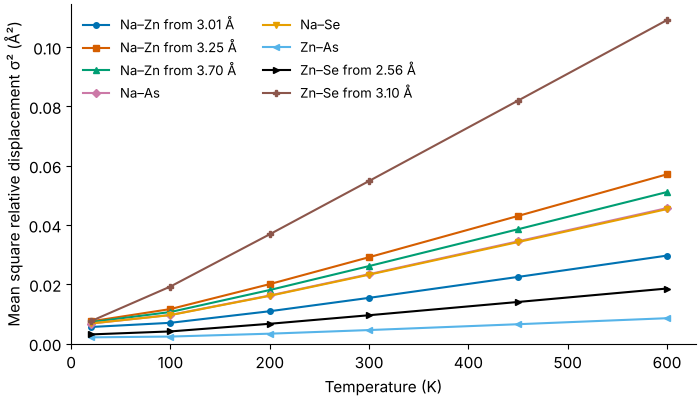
The mean σ² of each kind of near contact in S306. A stiff bond has a small value that rises slowly.

#### Pair distribution

Every pair within 13.5 Å adds a Gaussian of variance σ² at its distance. With ρᵢⱼ(r) the pairs of two elements per Å and per atom, each counted from both of its atoms, ρ the atoms per Å³ and w an element's weight, G(r) = Σ wᵢ·wⱼ·ρᵢⱼ(r)/(⟨w⟩²·r) − 4πr·ρ. Here ρ = 1/21.488. For X-rays w is taken as the atomic number, and for neutrons it is the natural element's scattering length in pymatgen's table. At 300 K, in 1/Å²:

| r (Å) | X-rays | neutrons |
| --- | --- | --- |
| 1.20 | −0.70 | −0.70 |
| 1.30 | −0.76 | −0.76 |
| 1.40 | −0.82 | −0.82 |
| 1.50 | −0.88 | −0.88 |
| 1.60 | −0.94 | −0.94 |
| 1.70 | −0.99 | −0.99 |
| 1.80 | −1.05 | −1.05 |
| 1.90 | −1.11 | −1.11 |
| 2.00 | −1.17 | −1.17 |
| 2.10 | −1.23 | −1.23 |
| 2.20 | −1.22 | −1.23 |
| 2.30 | 0.52 | 0.20 |
| 2.40 | 3.83 | 3.01 |
| 2.50 | 2.56 | 2.16 |
| 2.60 | 1.19 | 1.07 |
| 2.70 | −0.51 | −0.51 |
| 2.80 | −1.10 | −0.96 |
| 2.90 | −0.72 | −0.40 |
| 3.00 | −0.06 | 0.39 |
| 3.10 | 0.39 | 0.80 |
| 3.20 | 0.35 | 0.58 |
| 3.30 | −0.19 | −0.09 |
| 3.40 | −0.91 | −0.85 |
| 3.50 | −1.46 | −1.39 |
| 3.60 | −1.72 | −1.63 |
| 3.70 | −1.78 | −1.68 |
| 3.80 | −1.58 | −1.50 |
| 3.90 | −0.45 | −0.45 |
| 4.00 | 2.40 | 2.25 |
| 4.10 | 4.62 | 4.38 |
| 4.20 | 2.98 | 2.85 |
| 4.30 | 0.09 | 0.08 |
| 4.40 | −1.21 | −1.20 |
| 4.50 | −1.03 | −1.08 |
| 4.60 | 0.04 | −0.18 |
| 4.70 | 1.34 | 0.90 |
| 4.80 | 1.72 | 1.28 |
| 4.90 | 1.01 | 0.84 |
| 5.00 | 0.31 | 0.46 |
| 5.10 | 0.07 | 0.37 |
| 5.20 | −0.26 | 0.02 |
| 5.30 | −0.92 | −0.73 |
| 5.40 | −1.51 | −1.39 |
| 5.50 | −1.70 | −1.64 |
| 5.60 | −1.45 | −1.41 |
| 5.70 | −0.86 | −0.81 |
| 5.80 | −0.34 | −0.26 |
| 5.90 | −0.41 | −0.30 |
| 6.00 | −0.80 | −0.72 |
| 6.10 | −0.55 | −0.61 |
| 6.20 | 0.62 | 0.35 |
| 6.30 | 1.29 | 1.01 |
| 6.40 | 0.67 | 0.67 |
| 6.50 | −0.13 | 0.16 |
| 6.60 | −0.48 | −0.09 |
| 6.70 | −0.69 | −0.31 |
| 6.80 | −0.80 | −0.49 |
| 6.90 | −0.34 | −0.12 |
| 7.00 | 0.99 | 1.10 |
| 7.10 | 2.05 | 2.09 |
| 7.20 | 1.49 | 1.51 |
| 7.30 | 0.23 | 0.22 |
| 7.40 | −0.54 | −0.63 |
| 7.50 | −1.07 | −1.18 |
| 7.60 | −1.54 | −1.60 |
| 7.70 | −1.72 | −1.72 |
| 7.80 | −1.63 | −1.64 |
| 7.90 | −1.33 | −1.41 |
| 8.00 | −0.55 | −0.71 |

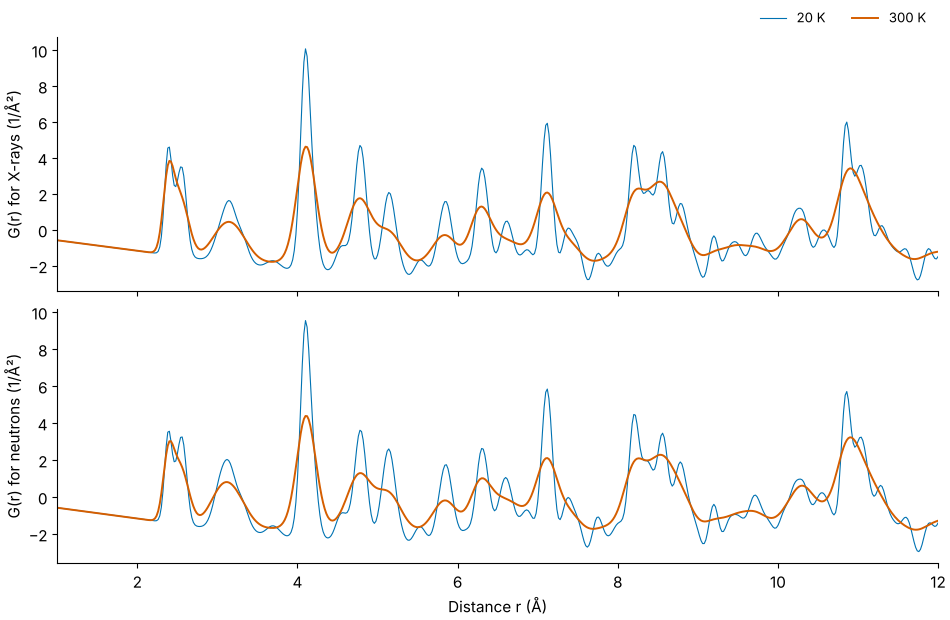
The reduced pair distribution function of S306 at 20 and 300 K, weighted for X-rays and for neutrons. The peaks' widths come from harmonic vibration alone, with no instrument's blur.

#### Kinetic energies and isotopes

An atom's kinetic energy K is half of its share of every mode's energy, and its mean force constant is its mass times its mean square angular frequency. K exceeds the classical 3kT/2 by an amount that, when hot, goes as the force constant over the mass, so among one element's sites the stiffest draws the heavy isotopes most. Modes too soft to count elsewhere are given their classical energy here. For a nominal isotope one unit heavier than the element's mean mass m, whether or not it has one, ln β = (K/kT − 3/2)/(m + 1), to first order in the mass. For the first site below at 300 K that is (40.361/25.852 − 1.5)/(22.99 + 1) = 2.55×10⁻³. Between two phases at equilibrium the difference of their 1000 ln β is the vibrational part of the fractionation, per thousand. In the heaviest elements the nucleus's size matters more.

| Element | Atoms | Nearest neighbour (Å) | K at 20 K (meV) | K at 300 K | K at 600 K | Force constant (N/m) | 1000 ln β at 300 K | At 600 K |
| --- | --- | --- | --- | --- | --- | --- | --- | --- |
| Na | 1 | 3.008 | 13.354 | 40.361 | 78.353 | 29 | 2.55 | 0.64 |
| Na | 1 | 3.007 | 12.662 | 40.249 | 78.297 | 27 | 2.37 | 0.60 |
| Na | 1 | 3.011 | 13.256 | 40.339 | 78.342 | 29 | 2.52 | 0.63 |
| Zn | 1 | 2.373 | 14.378 | 41.084 | 78.729 | 122 | 1.34 | 0.34 |
| Zn | 1 | 2.494 | 12.074 | 40.243 | 78.295 | 77 | 0.85 | 0.22 |
| Zn | 1 | 2.394 | 13.522 | 40.891 | 78.630 | 112 | 1.23 | 0.31 |
| Zn | 1 | 2.474 | 12.056 | 40.247 | 78.297 | 77 | 0.86 | 0.22 |
| Zn | 1 | 2.394 | 13.539 | 40.887 | 78.628 | 112 | 1.23 | 0.31 |
| Zn | 1 | 2.473 | 12.040 | 40.244 | 78.296 | 77 | 0.85 | 0.22 |
| As | 1 | 2.373 | 16.410 | 41.572 | 78.978 | 170 | 1.42 | 0.36 |
| As | 1 | 2.394 | 16.388 | 41.528 | 78.954 | 167 | 1.40 | 0.36 |
| As | 1 | 2.394 | 16.371 | 41.521 | 78.950 | 167 | 1.40 | 0.36 |
| Se | 1 | 2.564 | 11.920 | 40.121 | 78.232 | 85 | 0.65 | 0.16 |
| Se | 1 | 2.563 | 11.964 | 40.143 | 78.244 | 86 | 0.66 | 0.17 |
| Se | 1 | 2.563 | 11.954 | 40.141 | 78.243 | 86 | 0.66 | 0.17 |

### Limits

As a test, six supercells were drawn from the harmonic phonons' own distribution of displacements, with zero-point motion. This is the rms force that the harmonic constants miss in them, as a share of the whole, at the first of 100, 300 and 600 K where it passes 40%. A large share need not shift an element's mean frequency much.

| T (K) | All atoms of S306 | Na | Zn | As | Se |
| --- | --- | --- | --- | --- | --- |
| 600 | 43% | 50% | 43% | 34% | 49% |

The motion is harmonic, so the peaks are symmetric. These values have no error bar of their own. In S306 43% of the rms force at 600 K isn't harmonic, so its values at that temperature and above are rough. No separate long-range electric term is added to the phonons, so the splitting of longitudinal from transverse optical modes is missing at Γ and rough near it.

## Optical properties of NaZn2AsSe in polymorph S306

It is one ordered structure, in space group R3m.

#### Set-up

The cell has 15 atoms, and these vectors in Å, which fix the axes x, y and z and all fractional coordinates: a₁ = (-2.0429, 3.5384, 0.0000); a₂ = (2.0429, 3.5384, 0.0000); a₃ = (-2.0429, -1.1795, -22.0095). The ground state is that of r²SCAN+rVV10 in VASP, at 600 eV on a 7×7×1 mesh, with 156 valence electrons.

```
       N       E                     dE             d eps       ncg     rms          rms(c)
DAV:   1    -0.156410535976E+03   -0.15641E+03   -0.38610E+00  4176   0.192E+01    0.195E+00
DAV:   2    -0.156319619658E+03    0.90916E-01   -0.60529E-01  4200   0.151E+01    0.824E-01
DAV:   3    -0.156306855292E+03    0.12764E-01   -0.10533E-01  4640   0.737E+00    0.276E-01
DAV:   4    -0.156308220908E+03   -0.13656E-02   -0.32272E-02  4680   0.374E+00    0.128E-01
DAV:   5    -0.156308199955E+03    0.20952E-04   -0.41270E-03  4584   0.101E+00    0.795E-02
DAV:   6    -0.156307865240E+03    0.33472E-03   -0.10576E-03  4488   0.792E-01    0.352E-02
DAV:   7    -0.156307685809E+03    0.17943E-03   -0.21669E-04  3864   0.398E-01    0.176E-02
DAV:   8    -0.156307614281E+03    0.71528E-04   -0.59722E-05  3536   0.171E-01    0.706E-03
DAV:   9    -0.156307582923E+03    0.31358E-04   -0.17109E-05  2768   0.102E-01    0.322E-03
DAV:  10    -0.156307578663E+03    0.42602E-05   -0.33922E-06  1944   0.451E-02
   1 F= -.15630758E+03 E0= -.15630758E+03  d E =-.283610E-28
```

Its density was then held while many empty bands were found on other meshes. ε₂ is the sum of the squared dipoles of all the vertical transitions at each energy, integrated by tetrahedra, and ε₁ follows from it by the Kramers–Kronig relation. This treats electrons and holes as independent, so it has no excitons, no local fields and no transitions that need a phonon. These are the optical run's main settings.

```
ENCUT = 600
NBANDS = 181
ISMEAR = -5
SIGMA = 0.03
METAGGA = R2SCAN
LUSE_VDW = True
BPARAM = 11.95
CPARAM = 0.0093
ICHARG = 11
LOPTICS = True
OMEGAMAX = 120
NEDOS = 12001
CSHIFT = 1e-06
```

#### Convergence

On the 8×8×2 mesh VASP's real part begins with the static tensor:

```
  frequency dependent      REAL DIELECTRIC FUNCTION (independent particle, no local field effects) density-density
     E(ev)        X           Y           Z          XY          YZ          ZX
    0.000000    8.440962    8.440962    6.804583    0.000000    0.000000   -0.000000
```

On the 12×12×2 mesh VASP's real part begins with the static tensor:

```
  frequency dependent      REAL DIELECTRIC FUNCTION (independent particle, no local field effects) density-density
     E(ev)        X           Y           Z          XY          YZ          ZX
    0.000000    8.223420    8.223420    6.790730    0.000000    0.000000   -0.000000
```

| Mesh | Distinct points | Bands | Complete to (eV) | Least direct gap (eV) | ε₁(0) along x | Along y | Along z | Mean |
| --- | --- | --- | --- | --- | --- | --- | --- | --- |
| 8×8×2 | 37 | 192 | 24.9 | 0.862 | 8.441 | 8.441 | 6.805 | 7.896 |
| 12×12×2 | 79 | 192 | 24.89 | 0.862 | 8.223 | 8.223 | 6.791 | 7.746 |

A run is complete up to its top band's lowest level, measured from the valence top. VASP rounds the number of bands up to suit its processors, so two meshes can have unlike numbers. The finer mesh is the one used from here on. As a check, the static limit was also summed directly from the dipoles at the mesh's points, as ε = 1 + (8π e²/V) Σ w r²/ΔE, where r² is the squared dipole as a mean over x, y and z, with e² = 14.400 eV Å, V = 318.20 Å³ and w each point's weight with its spins. That gives 7.905, against 7.746 from VASP. Up to 22 eV, where both runs are complete, this sum is 8.249 on the coarser mesh and 7.863 on the finer. The table shows how this sum and the oscillator strengths build up with the transitions' energy.

| Up to (eV) | ε₁(0) so far | Electrons' worth of strength |
| --- | --- | --- |
| 1 | 1.026 | 0.01 |
| 2 | 1.261 | 0.17 |
| 3 | 1.840 | 1.04 |
| 4 | 3.079 | 4.83 |
| 5 | 4.908 | 13.45 |
| 6 | 6.100 | 21.64 |
| 7 | 6.776 | 28.24 |
| 8 | 7.230 | 34.03 |
| 10 | 7.546 | 39.75 |
| 12 | 7.694 | 43.78 |
| 14 | 7.763 | 46.42 |
| 16 | 7.801 | 48.38 |
| 18 | 7.829 | 50.23 |
| 20 | 7.848 | 51.83 |
| 22 | 7.863 | 53.31 |
| 24 | 7.872 | 54.44 |
| 26 | 7.879 | 55.49 |
| 28 | 7.885 | 56.49 |
| 30 | 7.890 | 57.39 |
| all | 7.905 | 62.76 |

A complete set of bands would give about the cell's 156 electrons, so 93 are missing, all in transitions above 24.89 eV. One electron's strength at the energy ΔE adds (4π e² ħ²/mV)/ΔE² = 4.33 eV²/ΔE² to the static permittivity. So the permittivity here is too low, by at most 93 × 4.33/24.89² = 0.65, and by less as far as those transitions lie higher.

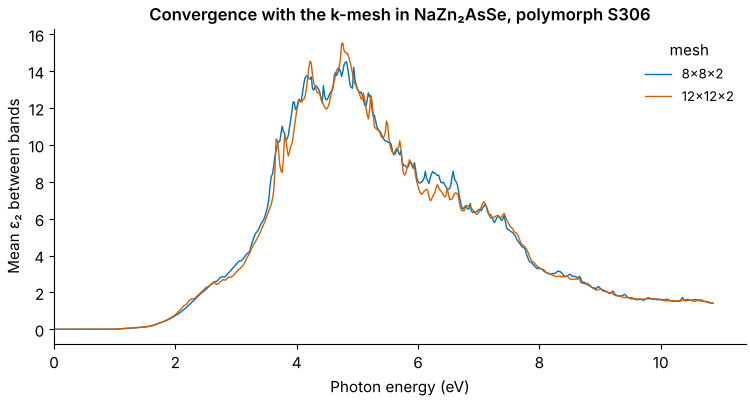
The mean ε₂ of transitions between bands on each k-mesh, as calculated, with no shift and no further smoothing.

#### The gap

The band edges were sought on the finer mesh and in a further run at the held density, at Γ and at the band edges' own points. These are VASP's levels in eV round the gap, where the edges and the least direct gap lie.

```
 k-point     1 :       0.0000    0.0000    0.0000
  band No.  band energies     occupation
     77       2.9322      2.00000
     78       2.9323      2.00000
     79       3.7941      0.00000
     80       4.2480      0.00000
```

So r²SCAN+rVV10 has the valence top at Γ and the conduction bottom at Γ, and its gap is 3.7941 − 2.9323 = 0.862 eV. The least direct gap is 0.862 eV, at Γ.

A semilocal functional tends to make gaps too narrow, so the levels were calculated again in the hybrid HSE06. A gap needs fewer k-points than a spectrum does. It was run at 500 eV on a 6×6×1 mesh, with the band edges' own points added at no weight where the mesh lacks them. r²SCAN was run first with the same settings and no rVV10, to give the starting orbitals and a gap to compare with.

```
 k-point     1 :       0.0000    0.0000    0.0000
  band No.  band energies     occupation
     77       2.9504      2.00000
     78       2.9504      2.00000
     79       3.8451      0.00000
     80       4.2855      0.00000
```

Its gap is 3.8451 − 2.9504 = 0.895 eV, and its least direct gap among these few points 0.895 eV. The hybrid then took these settings and cycles.

```
ENCUT = 500
NBANDS = 90
GGA = PE
LHFCALC = True
HFSCREEN = 0.20787
PRECFOCK = Fast
```

```
       N       E                     dE             d eps       ncg     rms          rms(c)
DAV:   1    -0.518067480335E+02   -0.51807E+02   -0.47347E+00  3592   0.326E+01    0.327E+00
DAV:   2    -0.518698546044E+02   -0.63107E-01   -0.73893E-01  3654   0.617E+00    0.266E+00
DAV:   3    -0.518586352679E+02    0.11219E-01   -0.34533E-02  3130   0.283E+00    0.197E+00
DAV:   4    -0.518541460537E+02    0.44892E-02   -0.94452E-03  2912   0.130E+00    0.140E+00
DAV:   5    -0.518520935134E+02    0.20525E-02   -0.19826E-03  1988   0.470E-01    0.101E+00
DAV:   6    -0.518509353732E+02    0.11581E-02   -0.82064E-04  1564   0.235E-01    0.727E-01
DAV:   7    -0.518502850581E+02    0.65032E-03   -0.39769E-04  1340   0.235E-01    0.529E-01
DAV:   8    -0.518499270090E+02    0.35805E-03   -0.34488E-04  1332   0.224E-01    0.376E-01
DAV:   9    -0.518497373269E+02    0.18968E-03   -0.27202E-04  1270   0.182E-01    0.274E-01
DAV:  10    -0.518496390889E+02    0.98238E-04   -0.22985E-04  1260   0.189E-01
   1 F= -.51849639E+02 E0= -.51849639E+02  d E =-.252765E-26
```

These are its levels at every point that was run.

```
 k-point     1 :       0.0000    0.0000    0.0000
  band No.  band energies     occupation
     77       2.7077      2.00000
     78       2.7077      2.00000
     79       3.9604      0.00000
     80       4.5048      0.00000
 k-point     2 :       0.1667    0.0000    0.0000
  band No.  band energies     occupation
     77       2.1234      2.00000
     78       2.2200      2.00000
     79       5.1440      0.00000
     80       5.5953      0.00000
 k-point     3 :       0.3333    0.0000    0.0000
  band No.  band energies     occupation
     77       1.4059      2.00000
     78       1.4812      2.00000
     79       5.1028      0.00000
     80       5.4188      0.00000
 k-point     4 :       0.5000    0.0000    0.0000
  band No.  band energies     occupation
     77       1.1152      2.00000
     78       1.1797      2.00000
     79       4.7718      0.00000
     80       5.0729      0.00000
 k-point     5 :       0.0000    0.1667    0.0000
  band No.  band energies     occupation
     77       2.1181      2.00000
     78       2.2215      2.00000
     79       5.1526      0.00000
     80       5.5670      0.00000
 k-point     6 :       0.3333    0.1667    0.0000
  band No.  band energies     occupation
     77       1.2047      2.00000
     78       1.5270      2.00000
     79       5.9754      0.00000
     80       6.0980      0.00000
 k-point     7 :       0.5000    0.1667    0.0000
  band No.  band energies     occupation
     77       1.0069      2.00000
     78       1.1856      2.00000
     79       5.3640      0.00000
     80       5.5611      0.00000
 k-point     8 :      -0.3333    0.1667    0.0000
  band No.  band energies     occupation
     77       0.9957      2.00000
     78       1.1915      2.00000
     79       5.3081      0.00000
     80       5.6394      0.00000
 k-point     9 :      -0.1667    0.1667    0.0000
  band No.  band energies     occupation
     77       1.2457      2.00000
     78       1.5175      2.00000
     79       5.9834      0.00000
     80       6.1043      0.00000
 k-point    10 :       0.0000    0.3333    0.0000
  band No.  band energies     occupation
     77       1.3873      2.00000
     78       1.4884      2.00000
     79       5.1797      0.00000
     80       5.3095      0.00000
 k-point    11 :      -0.3333    0.3333    0.0000
  band No.  band energies     occupation
     77       0.9062      2.00000
     78       1.0688      2.00000
     79       5.1640      0.00000
     80       5.8660      0.00000
 k-point    12 :      -0.1667    0.3333    0.0000
  band No.  band energies     occupation
     77       1.0200      2.00000
     78       1.1693      2.00000
     79       5.3093      0.00000
     80       5.6842      0.00000
 k-point    13 :       0.0000    0.5000    0.0000
  band No.  band energies     occupation
     77       1.0905      2.00000
     78       1.1905      2.00000
     79       4.7817      0.00000
     80       5.1159      0.00000
```

The valence top lies at Γ and the conduction bottom at Γ, so the gap is 3.9604 − 2.7077 = 1.253 eV. Among these points the least direct gap is 1.253 eV, at Γ. At the same settings the hybrid thus changes the gap by +0.358 eV. Those settings, with no rVV10, a lower cutoff and fewer points, take the gap from r²SCAN+rVV10's 0.862 to 0.895 eV, which no error bar here covers. Against the gap of the spectrum's own bands, HSE06's lies 1.2527 − 0.8618 = 0.3909 eV higher. Moving all their empty levels up by that puts their least direct gap at 0.862 + 0.391 = 1.25 eV.

For an error bar both were run again on a 4×4×1 mesh. First r²SCAN, then HSE06:

```
 k-point     1 :       0.0000    0.0000    0.0000
  band No.  band energies     occupation
     77       2.9643      2.00000
     78       2.9644      2.00000
     79       3.8529      0.00000
     80       4.2934      0.00000
```

```
 k-point     1 :       0.0000    0.0000    0.0000
  band No.  band energies     occupation
     77       2.7034      2.00000
     78       2.7034      2.00000
     79       3.9777      0.00000
     80       4.5237      0.00000
```

Here the gaps are 3.8529 − 2.9644 = 0.889 eV and 3.9777 − 2.7034 = 1.274 eV, so the hybrid's change is +0.386 eV. HSE06's gaps on the two meshes differ by |1.2527 − 1.2743| = 0.0216 eV.

Heavy atoms' orbitals make up part of the band edges, so r²SCAN was also run with spinors and spin–orbit coupling, self-consistently on a 4×4×1 mesh with the band edges' own points added. Without the coupling it gave edges that are already printed above. These are the edges with it, where each level holds one electron.

```
 k-point     1 :       0.0000    0.0000    0.0000
  band No.  band energies     occupation
    153       2.9549      1.00000
    154       2.9549      1.00000
    155       3.0526      1.00000
    156       3.0526      1.00000
    157       3.8533      0.00000
    158       3.8533      0.00000
    159       4.2936      0.00000
    160       4.2936      0.00000
```

The gap goes from 3.8529 − 2.9644 = 0.889 eV to 3.8533 − 3.0526 = 0.801 eV, a change of -0.088 eV. Added to HSE06's gap, that gives 1.16 eV. The spectrum below leaves the coupling out.

#### Which transitions are allowed

A transition's oscillator strength along an axis is f = ΔE |r|² / (ħ²/2m), with r the dipole between its two states, read from VASP's file WAVEDER. It is added up over degenerate levels, for one spin. ħ²/2m is 3.810 eV Å². Here and below, physical constants are CODATA's. V1 is the highest filled band and C1 the lowest empty one. Here a transition counts as allowed if f reaches 0.05 along some axis, as forbidden if it stays under 0.001, and as weak in between. These are the lowest at the points of the further run, among those from at most the 11 highest filled bands to at most the 7 lowest empty ones, with r²SCAN+rVV10's own energies.

At Γ:

| ΔE (eV) | From | To | r² along x, y, z (Å²) | f along x | f along y | f along z | Kind |
| --- | --- | --- | --- | --- | --- | --- | --- |
| 0.862 | V1+2 (As p 67%, Zn p 15% and Zn d 14%) | C1 (Zn s 49% and Se s 31%) | 1.9312, 1.9319, 0.0000 | 0.4369 | 0.4370 | 0.0000 | allowed |
| 0.961 | V3+4 (As p 66%, Zn p 15% and Zn d 14%) | C1 (Zn s 49% and Se s 31%) | 1.8423, 1.8423, 0.0000 | 0.4645 | 0.4645 | 0.0000 | allowed |
| 0.989 | V5+6 (As p 67%, Zn p 16% and Zn d 14%) | C1 (Zn s 49% and Se s 31%) | 0.7368, 0.7365, 0.0000 | 0.1912 | 0.1911 | 0.0000 | allowed |
| 1.316 | V1+2 (As p 67%, Zn p 15% and Zn d 14%) | C2 (Zn s 59% and Se s 19%) | 0.3310, 0.3307, 0.0000 | 0.1143 | 0.1142 | 0.0000 | allowed |
| 1.414 | V3+4 (As p 66%, Zn p 15% and Zn d 14%) | C2 (Zn s 59% and Se s 19%) | 2.8459, 2.8460, 0.0000 | 1.0565 | 1.0566 | 0.0000 | allowed |
| 1.443 | V5+6 (As p 67%, Zn p 16% and Zn d 14%) | C2 (Zn s 59% and Se s 19%) | 0.3138, 0.3143, 0.0000 | 0.1188 | 0.1190 | 0.0000 | allowed |
| 1.505 | V1+2 (As p 67%, Zn p 15% and Zn d 14%) | C3 (Zn s 51%, As s 20% and Se s 12%) | 7.8167, 7.8195, 0.0000 | 3.0884 | 3.0895 | 0.0000 | allowed |
| 1.604 | V3+4 (As p 66%, Zn p 15% and Zn d 14%) | C3 (Zn s 51%, As s 20% and Se s 12%) | 6.4704, 6.4683, 0.0000 | 2.7241 | 2.7233 | 0.0000 | allowed |
| 1.632 | V5+6 (As p 67%, Zn p 16% and Zn d 14%) | C3 (Zn s 51%, As s 20% and Se s 12%) | 0.0015, 0.0015, 0.0000 | 0.0006 | 0.0007 | 0.0000 | forbidden |
| 1.850 | V1+2 (As p 67%, Zn p 15% and Zn d 14%) | C4 (Zn s 61% and As s 21%) | 0.6534, 0.6542, 0.0000 | 0.3172 | 0.3176 | 0.0000 | allowed |
| 1.880 | V7 (Se p 48% and As p 35%) | C1 (Zn s 49% and Se s 31%) | 0.0000, 0.0000, 7.4494 | 0.0000 | 0.0000 | 3.6766 | allowed |
| 1.946 | V1+2 (As p 67%, Zn p 15% and Zn d 14%) | C5 (Zn s 45% and As s 29%) | 3.0635, 3.0638, 0.0000 | 1.5645 | 1.5646 | 0.0000 | allowed |

The lowest transition, at Γ, goes from As p 67%, Zn p 15% and Zn d 14% to Zn s 49% and Se s 31%. It is allowed, with f = 0.437 along y.

#### The spectrum

These are rows of VASP's imaginary part, every 0.1 eV and then every 0.5, on the 12×12×2 mesh, from just under the gap, before any shift.

```
  frequency dependent IMAGINARY DIELECTRIC FUNCTION (independent particle, no local field effects) density-density
     E(ev)      X         Y         Z        XY        YZ        ZX
    0.600000    0.000000    0.000000    0.000000    0.000000    0.000000    0.000000
    0.700000    0.000000    0.000000    0.000000    0.000000    0.000000    0.000000
    0.800000    0.000000    0.000000    0.000000    0.000000    0.000000    0.000000
    0.900000    0.001067    0.001067    0.000000    0.000000    0.000000    0.000000
    1.000000    0.014622    0.014622    0.000068    0.000000    0.000000   -0.000000
    1.100000    0.047062    0.047062    0.001187    0.000000    0.000000   -0.000000
    1.200000    0.083930    0.083930    0.003563    0.000000    0.000000   -0.000000
    1.300000    0.116752    0.116752    0.006344    0.000000    0.000000   -0.000000
    1.400000    0.156195    0.156195    0.009765    0.000000    0.000000   -0.000000
    1.500000    0.187871    0.187871    0.014891    0.000000    0.000000   -0.000000
    1.600000    0.256577    0.256577    0.021370    0.000000    0.000000   -0.000000
    1.700000    0.414608    0.414608    0.029216    0.000000    0.000000   -0.000000
    1.800000    0.604128    0.604128    0.036881    0.000000    0.000000   -0.000000
    1.900000    0.843023    0.843023    0.046413    0.000000    0.000000   -0.000000
    2.000000    1.129954    1.129954    0.129980    0.000000    0.000000   -0.000000
    2.100000    1.510781    1.510781    0.340150    0.000000    0.000000   -0.000000
    2.200000    1.850053    1.850053    0.580096    0.000000    0.000000   -0.000000
    2.300000    2.078515    2.078515    0.776980    0.000000    0.000000   -0.000000
    2.400000    2.492033    2.492033    0.805961    0.000000    0.000000   -0.000000
    2.500000    2.963396    2.963396    0.821569    0.000000    0.000000   -0.000000
    2.600000    3.301917    3.301917    0.851180    0.000000    0.000000   -0.000000
    2.700000    3.222486    3.222486    0.894257    0.000000    0.000000   -0.000000
    2.800000    3.525582    3.525582    1.000478    0.000000    0.000000   -0.000000
    2.900000    3.671455    3.671455    1.100959    0.000000    0.000000   -0.000000
    3.000000    3.998736    3.998736    1.275684    0.000000    0.000000   -0.000000
    3.100000    4.344218    4.344218    1.528977    0.000000    0.000000   -0.000000
    3.200000    4.936183    4.936183    2.082183    0.000000    0.000000   -0.000000
    3.300000    5.408884    5.408884    3.133396    0.000000    0.000000   -0.000000
    3.400000    5.850449    5.850449    4.091326    0.000000    0.000000   -0.000000
    3.500000    6.508089    6.508089    5.160585    0.000000    0.000000   -0.000000
    3.600000    7.376627    7.376627    6.402940    0.000000    0.000000   -0.000000
    3.700000   10.990987   10.990987    7.217617    0.000000    0.000000   -0.000000
    3.800000   10.727660   10.727660   11.396520    0.000000    0.000000   -0.000000
    3.900000   10.554955   10.554955    8.634791    0.000000    0.000000   -0.000000
    4.000000   12.683733   12.683733   10.152878    0.000000    0.000000   -0.000000
    4.100000   13.574593   13.574593   10.215026    0.000000    0.000000   -0.000000
    4.200000   15.704270   15.704270   11.265739    0.000000    0.000000   -0.000000
    4.300000   14.696496   14.696496   10.194961    0.000000    0.000000   -0.000000
    4.400000   13.301072   13.301072   10.971867    0.000000    0.000000   -0.000000
    4.500000   12.658613   12.658613   10.592471    0.000000    0.000000   -0.000000
    4.600000   13.825403   13.825403   12.071972    0.000000    0.000000   -0.000000
    4.700000   14.931794   14.931794   12.698849    0.000000    0.000000   -0.000000
    4.800000   16.615870   16.615870   11.984305    0.000000    0.000000   -0.000000
    4.900000   16.067880   16.067880   10.497597    0.000000    0.000000   -0.000000
    5.000000   15.105226   15.105226    8.718806    0.000000    0.000000   -0.000000
    5.100000   13.954750   13.954750   10.999483    0.000000    0.000000   -0.000000
    5.200000   12.623871   12.623871    9.563252    0.000000    0.000000   -0.000000
    5.300000   11.679487   11.679487    9.344935    0.000000    0.000000   -0.000000
    5.400000   11.275326   11.275326    8.611690    0.000000    0.000000   -0.000000
    5.500000   11.136354   11.136354   11.061400    0.000000    0.000000   -0.000000
    5.600000   10.098145   10.098145    8.279287    0.000000    0.000000   -0.000000
    5.700000   10.862240   10.862240    9.145295    0.000000    0.000000   -0.000000
    5.800000    8.847045    8.847045    7.809464    0.000000    0.000000   -0.000000
    5.900000    8.926697    8.926697    9.230930    0.000000    0.000000   -0.000000
    6.000000    7.653349    7.653349    7.882531    0.000000    0.000000   -0.000000
    6.100000    7.390273    7.390273    7.705139    0.000000    0.000000   -0.000000
    6.200000    6.773278    6.773278    7.322977    0.000000    0.000000   -0.000000
    6.300000    7.006004    7.006004    9.210447    0.000000    0.000000   -0.000000
    6.400000    6.766342    6.766342    8.788984    0.000000    0.000000   -0.000000
    6.500000    6.702098    6.702098    8.762293    0.000000    0.000000   -0.000000
    6.600000    6.381022    6.381022    9.418287    0.000000    0.000000   -0.000000
    6.700000    6.096172    6.096172    7.515065    0.000000    0.000000   -0.000000
    6.800000    6.436291    6.436291    7.300188    0.000000    0.000000   -0.000000
    6.900000    6.189618    6.189618    7.067805    0.000000    0.000000   -0.000000
    7.000000    6.023197    6.023197    6.898255    0.000000    0.000000   -0.000000
    7.100000    6.399441    6.399441    7.781885    0.000000    0.000000   -0.000000
    7.200000    5.726781    5.726781    6.606595    0.000000    0.000000   -0.000000
    7.300000    5.803286    5.803286    6.927914    0.000000    0.000000   -0.000000
    7.400000    5.592793    5.592793    7.491099    0.000000    0.000000   -0.000000
    7.500000    5.458457    5.458457    6.136379    0.000000    0.000000   -0.000000
    7.600000    4.944130    4.944130    5.812287    0.000000    0.000000   -0.000000
    7.700000    4.480518    4.480518    5.014415    0.000000    0.000000   -0.000000
    7.800000    4.179540    4.179540    4.424161    0.000000    0.000000   -0.000000
    7.900000    3.644353    3.644353    3.649722    0.000000    0.000000   -0.000000
    8.000000    3.366784    3.366784    3.236077    0.000000    0.000000   -0.000000
    8.100000    3.125242    3.125242    3.073515    0.000000    0.000000   -0.000000
    8.200000    2.994239    2.994239    2.917610    0.000000    0.000000   -0.000000
    8.300000    2.878913    2.878913    2.792631    0.000000    0.000000   -0.000000
    8.400000    2.889325    2.889325    2.792140    0.000000    0.000000   -0.000000
    8.500000    2.762271    2.762271    2.691201    0.000000    0.000000   -0.000000
    8.600000    2.719257    2.719257    2.693667    0.000000    0.000000   -0.000000
    8.700000    2.392741    2.392741    2.719657    0.000000    0.000000   -0.000000
    8.800000    2.378405    2.378405    2.709292    0.000000    0.000000   -0.000000
    8.900000    2.235085    2.235085    2.102418    0.000000    0.000000   -0.000000
    9.000000    2.188745    2.188745    2.147937    0.000000    0.000000   -0.000000
    9.100000    2.041229    2.041229    2.011583    0.000000    0.000000   -0.000000
    9.200000    1.973474    1.973474    1.895507    0.000000    0.000000   -0.000000
    9.300000    1.835649    1.835649    1.735169    0.000000    0.000000   -0.000000
    9.400000    1.748649    1.748649    1.652809    0.000000    0.000000   -0.000000
    9.500000    1.672241    1.672241    1.651819    0.000000    0.000000   -0.000000
    9.600000    1.610466    1.610466    1.697259    0.000000    0.000000   -0.000000
    9.700000    1.601650    1.601650    1.674285    0.000000    0.000000   -0.000000
    9.800000    1.611237    1.611237    1.933056    0.000000    0.000000   -0.000000
    9.900000    1.536271    1.536271    1.820762    0.000000    0.000000   -0.000000
   10.000000    1.529280    1.529280    1.759820    0.000000    0.000000   -0.000000
   10.100000    1.451038    1.451038    1.730605    0.000000    0.000000   -0.000000
   10.200000    1.437067    1.437067    1.802731    0.000000    0.000000   -0.000000
   10.300000    1.442159    1.442159    1.774560    0.000000    0.000000   -0.000000
   10.400000    1.446322    1.446322    1.740149    0.000000    0.000000   -0.000000
   10.500000    1.484651    1.484651    1.773670    0.000000    0.000000   -0.000000
   10.600000    1.445710    1.445710    1.754009    0.000000    0.000000   -0.000000
   10.700000    1.436535    1.436535    1.774535    0.000000    0.000000   -0.000000
   10.800000    1.338832    1.338832    1.633951    0.000000    0.000000   -0.000000
   11.000000    1.174748    1.174748    1.495710    0.000000    0.000000   -0.000000
   11.500000    0.920084    0.920084    1.166863    0.000000    0.000000   -0.000000
   12.000000    0.814857    0.814857    0.978643    0.000000    0.000000   -0.000000
   12.500000    0.770741    0.770741    0.909056    0.000000    0.000000   -0.000000
   13.000000    0.640748    0.640748    0.758099    0.000000    0.000000   -0.000000
   13.500000    0.588281    0.588281    0.712988    0.000000    0.000000   -0.000000
   14.000000    0.498336    0.498336    0.613853    0.000000    0.000000   -0.000000
   14.500000    0.451162    0.451162    0.560931    0.000000    0.000000   -0.000000
   15.000000    0.443012    0.443012    0.500566    0.000000    0.000000   -0.000000
   15.500000    0.384092    0.384092    0.416980    0.000000    0.000000   -0.000000
   16.000000    0.409741    0.409741    0.428185    0.000000    0.000000   -0.000000
   16.500000    0.400189    0.400189    0.446535    0.000000    0.000000   -0.000000
   17.000000    0.365156    0.365156    0.415382    0.000000    0.000000   -0.000000
   17.500000    0.315159    0.315159    0.367682    0.000000    0.000000   -0.000000
   18.000000    0.301222    0.301222    0.347997    0.000000    0.000000   -0.000000
   18.500000    0.314475    0.314475    0.317939    0.000000    0.000000   -0.000000
   19.000000    0.306679    0.306679    0.303795    0.000000    0.000000   -0.000000
   19.500000    0.242135    0.242135    0.274013    0.000000    0.000000   -0.000000
   20.000000    0.221127    0.221127    0.243373    0.000000    0.000000   -0.000000
   20.500000    0.225676    0.225676    0.264384    0.000000    0.000000   -0.000000
   21.000000    0.252309    0.252309    0.314889    0.000000    0.000000   -0.000000
   21.500000    0.219383    0.219383    0.266130    0.000000    0.000000   -0.000000
   22.000000    0.198127    0.198127    0.220482    0.000000    0.000000   -0.000000
   22.500000    0.179785    0.179785    0.184190    0.000000    0.000000   -0.000000
   23.000000    0.150193    0.150193    0.162265    0.000000    0.000000   -0.000000
   23.500000    0.151843    0.151843    0.158861    0.000000    0.000000   -0.000000
   24.000000    0.147093    0.147093    0.151885    0.000000    0.000000   -0.000000
   24.500000    0.144424    0.144424    0.147954    0.000000    0.000000   -0.000000
```

Every transition under 30 eV was moved up by the 0.391 eV that brings the gap to HSE06's, with its dipole kept, and ε₁ was found again. That takes the mean static permittivity from 7.75 to 7.22, with principal values from 6.38 to 7.64.

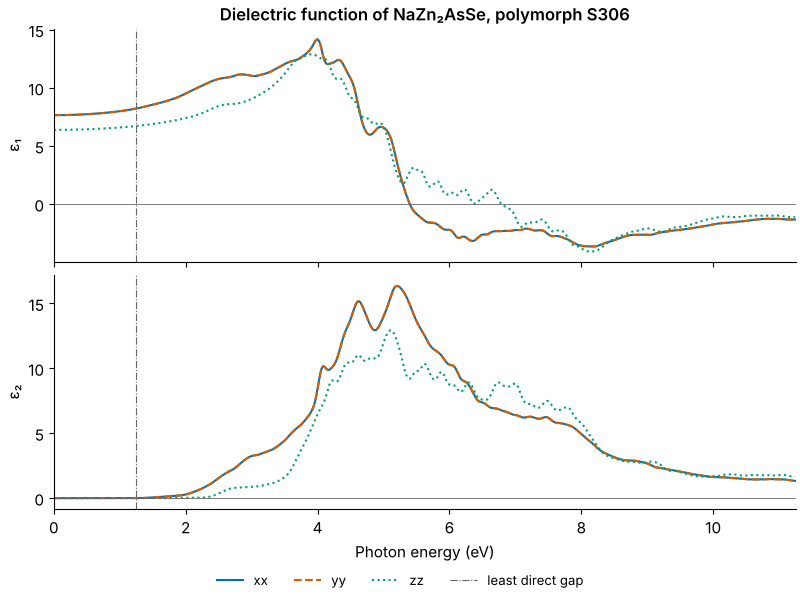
The real (top) and imaginary (bottom) diagonal parts of the dielectric tensor from independent transitions in r²SCAN+rVV10, moved up by 0.39 eV to HSE06's gap, smoothed by 0.05 eV.

The table gives the tensor that results, in the axes above, each value as a mean over 0.02 eV. The complex index is n + ik = √ε, the absorption coefficient is α = 4πk/λ, and the reflectance face on is |(√ε − 1)/(√ε + 1)|². In the table n, k and α are those of the mean of the tensor's diagonal, and R is the mean over its three principal polarisations.

| Energy (eV) | ε₁ xx | ε₁ yy | ε₁ zz | ε₂ xx | ε₂ yy | ε₂ zz | n | k | α (1/µm) | R (%) |
| --- | --- | --- | --- | --- | --- | --- | --- | --- | --- | --- |
| 0.0 | 7.64 | 7.64 | 6.38 | 0.00 | 0.00 | 0.00 | 2.688 | 0.000 | 0.00 | 20.9 |
| 0.3 | 7.67 | 7.67 | 6.40 | 0.00 | 0.00 | 0.00 | 2.692 | 0.000 | 0.00 | 21.0 |
| 0.4 | 7.69 | 7.69 | 6.41 | 0.00 | 0.00 | 0.00 | 2.696 | 0.000 | 0.00 | 21.0 |
| 0.5 | 7.72 | 7.72 | 6.43 | 0.00 | 0.00 | 0.00 | 2.700 | 0.000 | 0.00 | 21.1 |
| 0.6 | 7.76 | 7.76 | 6.45 | 0.00 | 0.00 | 0.00 | 2.706 | 0.000 | 0.00 | 21.1 |
| 0.7 | 7.80 | 7.80 | 6.48 | 0.00 | 0.00 | 0.00 | 2.713 | 0.000 | 0.00 | 21.2 |
| 0.8 | 7.85 | 7.85 | 6.51 | 0.00 | 0.00 | 0.00 | 2.721 | 0.000 | 0.00 | 21.3 |
| 0.9 | 7.91 | 7.91 | 6.54 | 0.00 | 0.00 | 0.00 | 2.731 | 0.000 | 0.00 | 21.5 |
| 1.0 | 7.98 | 7.98 | 6.58 | 0.00 | 0.00 | 0.00 | 2.742 | 0.000 | 0.00 | 21.6 |
| 1.1 | 8.06 | 8.06 | 6.63 | 0.00 | 0.00 | 0.00 | 2.754 | 0.000 | 0.00 | 21.8 |
| 1.2 | 8.16 | 8.16 | 6.68 | 0.00 | 0.00 | 0.00 | 2.769 | 0.000 | 0.00 | 22.0 |
| 1.3 | 8.27 | 8.27 | 6.74 | 0.00 | 0.00 | 0.00 | 2.786 | 0.000 | 0.00 | 22.2 |
| 1.4 | 8.40 | 8.40 | 6.81 | 0.02 | 0.02 | 0.00 | 2.806 | 0.002 | 0.03 | 22.4 |
| 1.5 | 8.54 | 8.54 | 6.88 | 0.05 | 0.05 | 0.00 | 2.827 | 0.006 | 0.09 | 22.7 |
| 1.6 | 8.68 | 8.68 | 6.96 | 0.09 | 0.09 | 0.00 | 2.848 | 0.010 | 0.17 | 23.0 |
| 1.7 | 8.84 | 8.84 | 7.05 | 0.12 | 0.12 | 0.01 | 2.871 | 0.014 | 0.25 | 23.3 |
| 1.8 | 9.02 | 9.02 | 7.15 | 0.16 | 0.16 | 0.01 | 2.898 | 0.019 | 0.35 | 23.6 |
| 1.9 | 9.23 | 9.23 | 7.26 | 0.19 | 0.19 | 0.02 | 2.928 | 0.023 | 0.43 | 24.0 |
| 2.0 | 9.51 | 9.51 | 7.39 | 0.27 | 0.27 | 0.02 | 2.967 | 0.031 | 0.63 | 24.5 |
| 2.1 | 9.80 | 9.80 | 7.53 | 0.43 | 0.43 | 0.03 | 3.008 | 0.050 | 1.06 | 25.0 |
| 2.2 | 10.06 | 10.06 | 7.70 | 0.62 | 0.62 | 0.04 | 3.046 | 0.070 | 1.57 | 25.5 |
| 2.3 | 10.32 | 10.32 | 7.92 | 0.87 | 0.87 | 0.05 | 3.088 | 0.096 | 2.24 | 26.0 |
| 2.4 | 10.58 | 10.58 | 8.22 | 1.16 | 1.16 | 0.15 | 3.132 | 0.131 | 3.19 | 26.6 |
| 2.5 | 10.79 | 10.79 | 8.44 | 1.55 | 1.55 | 0.36 | 3.169 | 0.182 | 4.62 | 27.1 |
| 2.6 | 10.90 | 10.90 | 8.59 | 1.90 | 1.90 | 0.60 | 3.191 | 0.230 | 6.06 | 27.5 |
| 2.7 | 10.93 | 10.93 | 8.59 | 2.09 | 2.09 | 0.78 | 3.196 | 0.259 | 7.10 | 27.6 |
| 2.8 | 11.16 | 11.16 | 8.65 | 2.53 | 2.53 | 0.81 | 3.228 | 0.303 | 8.61 | 28.0 |
| 2.9 | 11.13 | 11.13 | 8.82 | 3.00 | 3.00 | 0.82 | 3.238 | 0.351 | 10.32 | 28.3 |
| 3.0 | 11.04 | 11.04 | 9.04 | 3.33 | 3.33 | 0.85 | 3.243 | 0.386 | 11.73 | 28.5 |
| 3.1 | 11.09 | 11.09 | 9.33 | 3.26 | 3.26 | 0.90 | 3.263 | 0.380 | 11.93 | 28.8 |
| 3.2 | 11.16 | 11.16 | 9.67 | 3.51 | 3.51 | 1.01 | 3.290 | 0.407 | 13.19 | 29.2 |
| 3.3 | 11.38 | 11.38 | 10.05 | 3.68 | 3.68 | 1.11 | 3.334 | 0.423 | 14.16 | 29.7 |
| 3.4 | 11.76 | 11.76 | 10.57 | 4.04 | 4.04 | 1.29 | 3.402 | 0.459 | 15.82 | 30.6 |
| 3.5 | 12.04 | 12.04 | 11.17 | 4.39 | 4.39 | 1.56 | 3.464 | 0.497 | 17.65 | 31.4 |
| 3.6 | 12.29 | 12.29 | 11.96 | 4.98 | 4.98 | 2.14 | 3.537 | 0.570 | 20.82 | 32.4 |
| 3.7 | 12.38 | 12.38 | 12.55 | 5.43 | 5.43 | 3.24 | 3.587 | 0.655 | 24.57 | 33.2 |
| 3.8 | 12.83 | 12.83 | 12.71 | 5.92 | 5.92 | 4.18 | 3.650 | 0.732 | 28.18 | 34.1 |
| 3.9 | 13.30 | 13.30 | 12.93 | 6.57 | 6.57 | 5.27 | 3.722 | 0.824 | 32.59 | 35.2 |
| 4.0 | 14.77 | 14.77 | 12.77 | 7.63 | 7.63 | 6.52 | 3.871 | 0.938 | 38.02 | 37.0 |
| 4.1 | 11.19 | 11.19 | 12.27 | 10.41 | 10.41 | 7.24 | 3.635 | 1.287 | 53.49 | 37.3 |
| 4.2 | 12.24 | 12.24 | 11.49 | 10.45 | 10.45 | 10.37 | 3.734 | 1.396 | 59.41 | 38.7 |
| 4.3 | 12.51 | 12.51 | 10.80 | 10.61 | 10.61 | 8.68 | 3.707 | 1.344 | 58.59 | 38.1 |
| 4.4 | 11.95 | 11.95 | 10.76 | 12.80 | 12.80 | 10.36 | 3.755 | 1.596 | 71.19 | 40.2 |
| 4.5 | 10.86 | 10.86 | 8.87 | 13.64 | 13.64 | 10.12 | 3.626 | 1.719 | 78.40 | 40.3 |
| 4.6 | 9.10 | 9.10 | 8.92 | 15.75 | 15.75 | 11.56 | 3.605 | 1.990 | 92.79 | 42.6 |
| 4.7 | 6.46 | 6.46 | 7.37 | 14.57 | 14.57 | 10.18 | 3.280 | 1.999 | 95.21 | 41.1 |
| 4.8 | 5.73 | 5.73 | 7.08 | 13.18 | 13.18 | 10.98 | 3.168 | 1.964 | 95.56 | 40.3 |
| 4.9 | 6.63 | 6.63 | 6.77 | 12.76 | 12.76 | 10.56 | 3.196 | 1.881 | 93.43 | 39.5 |
| 5.0 | 6.65 | 6.65 | 6.99 | 13.92 | 13.92 | 12.21 | 3.296 | 2.025 | 102.63 | 41.5 |
| 5.1 | 6.14 | 6.14 | 5.23 | 15.15 | 15.15 | 12.93 | 3.270 | 2.204 | 113.91 | 43.3 |
| 5.2 | 3.51 | 3.51 | 2.83 | 16.53 | 16.53 | 11.92 | 3.053 | 2.456 | 129.46 | 45.4 |
| 5.3 | 1.50 | 1.50 | 1.27 | 15.99 | 15.99 | 10.22 | 2.789 | 2.521 | 135.45 | 45.7 |
| 5.4 | -0.17 | -0.17 | 3.06 | 14.99 | 14.99 | 8.91 | 2.636 | 2.458 | 134.55 | 44.5 |
| 5.5 | -0.90 | -0.90 | 2.77 | 13.52 | 13.52 | 10.89 | 2.546 | 2.483 | 138.40 | 45.6 |
| 5.6 | -1.17 | -1.17 | 4.00 | 12.83 | 12.83 | 11.04 | 2.529 | 2.418 | 137.24 | 45.2 |
| 5.7 | -1.57 | -1.57 | 1.46 | 11.65 | 11.65 | 9.32 | 2.273 | 2.392 | 138.20 | 44.5 |
| 5.8 | -1.65 | -1.65 | 1.93 | 11.30 | 11.30 | 8.64 | 2.232 | 2.332 | 137.08 | 43.6 |
| 5.9 | -2.34 | -2.34 | 0.31 | 10.93 | 10.93 | 10.39 | 2.166 | 2.481 | 148.34 | 46.5 |
| 6.0 | -2.10 | -2.10 | 1.25 | 10.14 | 10.14 | 8.46 | 2.080 | 2.303 | 140.06 | 43.7 |
| 6.1 | -3.07 | -3.07 | 0.52 | 10.51 | 10.51 | 9.00 | 2.038 | 2.455 | 151.76 | 46.5 |
| 6.2 | -2.49 | -2.49 | 1.59 | 8.94 | 8.94 | 7.95 | 1.943 | 2.215 | 139.21 | 43.1 |
| 6.3 | -3.15 | -3.15 | 0.72 | 8.70 | 8.70 | 9.30 | 1.902 | 2.340 | 149.45 | 45.9 |
| 6.4 | -3.17 | -3.17 | -0.14 | 7.57 | 7.57 | 7.79 | 1.701 | 2.248 | 145.79 | 45.3 |
| 6.5 | -2.48 | -2.48 | 0.61 | 7.41 | 7.41 | 7.71 | 1.761 | 2.132 | 140.46 | 42.7 |
| 6.6 | -2.58 | -2.58 | 1.14 | 6.80 | 6.80 | 7.39 | 1.700 | 2.057 | 137.58 | 42.0 |
| 6.7 | -2.30 | -2.30 | 1.15 | 7.02 | 7.02 | 9.31 | 1.832 | 2.123 | 144.16 | 42.8 |
| 6.8 | -2.34 | -2.34 | -0.29 | 6.71 | 6.71 | 8.58 | 1.712 | 2.142 | 147.65 | 43.4 |
| 6.9 | -2.47 | -2.47 | -0.68 | 6.57 | 6.57 | 8.48 | 1.669 | 2.158 | 150.94 | 44.0 |
| 7.0 | -2.16 | -2.16 | -0.91 | 6.37 | 6.37 | 9.41 | 1.710 | 2.160 | 153.25 | 43.6 |
| 7.1 | -2.28 | -2.28 | -2.22 | 6.09 | 6.09 | 7.38 | 1.522 | 2.140 | 154.03 | 44.4 |
| 7.2 | -2.12 | -2.12 | -1.44 | 6.41 | 6.41 | 7.30 | 1.593 | 2.105 | 153.62 | 43.0 |
| 7.3 | -2.31 | -2.31 | -1.77 | 6.18 | 6.18 | 6.99 | 1.527 | 2.112 | 156.25 | 43.8 |
| 7.4 | -2.13 | -2.13 | -1.12 | 6.10 | 6.10 | 7.01 | 1.559 | 2.055 | 154.15 | 42.3 |
| 7.5 | -2.72 | -2.72 | -2.11 | 6.35 | 6.35 | 7.67 | 1.537 | 2.209 | 167.90 | 45.9 |
| 7.6 | -2.71 | -2.71 | -2.39 | 5.74 | 5.74 | 6.60 | 1.407 | 2.141 | 164.92 | 45.9 |
| 7.7 | -2.83 | -2.83 | -2.27 | 5.79 | 5.79 | 6.92 | 1.426 | 2.163 | 168.82 | 46.2 |
| 7.8 | -3.03 | -3.03 | -2.81 | 5.61 | 5.61 | 7.53 | 1.406 | 2.221 | 175.61 | 47.8 |
| 7.9 | -3.42 | -3.42 | -3.60 | 5.41 | 5.41 | 6.09 | 1.254 | 2.249 | 180.05 | 50.5 |
| 8.0 | -3.56 | -3.56 | -3.74 | 4.94 | 4.94 | 5.83 | 1.172 | 2.234 | 181.17 | 51.8 |
| 8.1 | -3.62 | -3.62 | -4.13 | 4.46 | 4.46 | 4.95 | 1.045 | 2.210 | 181.43 | 53.9 |
| 8.2 | -3.72 | -3.72 | -4.15 | 4.12 | 4.12 | 4.34 | 0.959 | 2.187 | 181.72 | 55.5 |
| 8.3 | -3.45 | -3.45 | -3.80 | 3.61 | 3.61 | 3.60 | 0.868 | 2.079 | 174.90 | 55.5 |
| 8.4 | -3.28 | -3.28 | -3.29 | 3.35 | 3.35 | 3.22 | 0.829 | 1.992 | 169.62 | 54.7 |
| 8.5 | -3.14 | -3.14 | -3.02 | 3.11 | 3.11 | 3.05 | 0.799 | 1.933 | 166.50 | 54.1 |
| 8.6 | -2.94 | -2.94 | -2.76 | 2.97 | 2.97 | 2.89 | 0.787 | 1.870 | 163.01 | 52.9 |
| 8.7 | -2.69 | -2.69 | -2.49 | 2.90 | 2.90 | 2.81 | 0.796 | 1.804 | 159.12 | 50.9 |
| 8.8 | -2.63 | -2.63 | -2.32 | 2.89 | 2.89 | 2.79 | 0.801 | 1.781 | 158.81 | 50.0 |
| 8.9 | -2.66 | -2.66 | -2.27 | 2.75 | 2.75 | 2.68 | 0.771 | 1.768 | 159.48 | 50.7 |
| 9.0 | -2.65 | -2.65 | -2.00 | 2.70 | 2.70 | 2.72 | 0.777 | 1.743 | 158.98 | 49.7 |
| 9.1 | -2.63 | -2.63 | -2.18 | 2.37 | 2.37 | 2.76 | 0.722 | 1.732 | 159.75 | 51.7 |
| 9.2 | -2.44 | -2.44 | -2.46 | 2.36 | 2.36 | 2.63 | 0.712 | 1.718 | 160.17 | 51.6 |
| 9.3 | -2.37 | -2.37 | -2.29 | 2.22 | 2.22 | 2.09 | 0.654 | 1.664 | 156.81 | 52.5 |
| 9.4 | -2.29 | -2.29 | -2.01 | 2.17 | 2.17 | 2.15 | 0.665 | 1.626 | 154.88 | 50.8 |
| 9.5 | -2.21 | -2.21 | -1.97 | 2.04 | 2.04 | 2.01 | 0.638 | 1.591 | 153.21 | 51.1 |
| 9.6 | -2.17 | -2.17 | -1.89 | 1.95 | 1.95 | 1.87 | 0.615 | 1.567 | 152.44 | 51.4 |
| 9.7 | -2.04 | -2.04 | -1.70 | 1.84 | 1.84 | 1.73 | 0.597 | 1.511 | 148.57 | 50.5 |
| 9.8 | -1.95 | -1.95 | -1.50 | 1.75 | 1.75 | 1.66 | 0.587 | 1.465 | 145.51 | 49.5 |
| 9.9 | -1.90 | -1.90 | -1.33 | 1.66 | 1.66 | 1.65 | 0.579 | 1.429 | 143.43 | 48.8 |
| 10.0 | -1.75 | -1.75 | -1.25 | 1.61 | 1.61 | 1.70 | 0.590 | 1.391 | 140.95 | 47.0 |
| 10.1 | -1.66 | -1.66 | -1.09 | 1.60 | 1.60 | 1.69 | 0.603 | 1.353 | 138.55 | 45.1 |
| 10.2 | -1.63 | -1.63 | -1.11 | 1.60 | 1.60 | 1.92 | 0.627 | 1.360 | 140.62 | 44.5 |
| 10.3 | -1.55 | -1.55 | -1.10 | 1.54 | 1.54 | 1.83 | 0.613 | 1.333 | 139.13 | 44.2 |
| 10.4 | -1.52 | -1.52 | -1.14 | 1.52 | 1.52 | 1.74 | 0.601 | 1.325 | 139.64 | 44.5 |
| 10.5 | -1.45 | -1.45 | -1.01 | 1.45 | 1.45 | 1.73 | 0.599 | 1.289 | 137.14 | 43.5 |
| 10.6 | -1.37 | -1.37 | -1.02 | 1.44 | 1.44 | 1.79 | 0.611 | 1.275 | 137.02 | 42.5 |
| 10.7 | -1.32 | -1.32 | -0.99 | 1.44 | 1.44 | 1.78 | 0.615 | 1.261 | 136.71 | 41.7 |
| 10.8 | -1.27 | -1.27 | -1.01 | 1.45 | 1.45 | 1.74 | 0.617 | 1.251 | 136.93 | 41.2 |
| 10.9 | -1.31 | -1.31 | -1.04 | 1.46 | 1.46 | 1.75 | 0.616 | 1.265 | 139.79 | 41.7 |
| 11.0 | -1.25 | -1.25 | -0.94 | 1.46 | 1.46 | 1.78 | 0.630 | 1.244 | 138.67 | 40.4 |
| 11.1 | -1.34 | -1.34 | -1.12 | 1.42 | 1.42 | 1.76 | 0.600 | 1.277 | 143.70 | 43.0 |
| 11.2 | -1.34 | -1.34 | -1.14 | 1.33 | 1.33 | 1.63 | 0.566 | 1.263 | 143.33 | 44.3 |
| 11.5 | -1.25 | -1.25 | -1.11 | 1.10 | 1.10 | 1.43 | 0.501 | 1.208 | 140.76 | 46.4 |
| 12.0 | -1.01 | -1.01 | -0.97 | 0.88 | 0.88 | 1.11 | 0.437 | 1.091 | 132.67 | 46.5 |
| 12.5 | -0.78 | -0.78 | -0.74 | 0.78 | 0.78 | 0.95 | 0.429 | 0.977 | 123.72 | 42.9 |
| 13.0 | -0.65 | -0.65 | -0.60 | 0.70 | 0.70 | 0.83 | 0.414 | 0.896 | 118.08 | 41.1 |
| 13.5 | -0.51 | -0.51 | -0.47 | 0.63 | 0.63 | 0.77 | 0.416 | 0.816 | 111.68 | 37.9 |
| 14.0 | -0.44 | -0.44 | -0.42 | 0.56 | 0.56 | 0.67 | 0.390 | 0.764 | 108.48 | 38.2 |
| 14.5 | -0.30 | -0.30 | -0.28 | 0.47 | 0.47 | 0.59 | 0.385 | 0.667 | 98.01 | 35.1 |
| 15.0 | -0.18 | -0.18 | -0.21 | 0.44 | 0.44 | 0.55 | 0.403 | 0.592 | 90.05 | 30.6 |
| 15.5 | -0.11 | -0.11 | -0.13 | 0.42 | 0.42 | 0.46 | 0.406 | 0.530 | 83.33 | 28.1 |
| 16.0 | -0.01 | -0.01 | -0.01 | 0.38 | 0.38 | 0.41 | 0.438 | 0.446 | 72.38 | 22.7 |
| 16.5 | 0.05 | 0.05 | 0.07 | 0.41 | 0.41 | 0.43 | 0.489 | 0.426 | 71.16 | 18.4 |
| 17.0 | 0.08 | 0.08 | 0.12 | 0.38 | 0.38 | 0.44 | 0.501 | 0.399 | 68.83 | 17.1 |
| 17.5 | 0.11 | 0.11 | 0.13 | 0.35 | 0.35 | 0.41 | 0.499 | 0.367 | 65.11 | 16.2 |
| 18.0 | 0.17 | 0.17 | 0.16 | 0.32 | 0.32 | 0.36 | 0.520 | 0.319 | 58.21 | 13.8 |
| 18.5 | 0.23 | 0.23 | 0.21 | 0.31 | 0.31 | 0.34 | 0.552 | 0.286 | 53.69 | 11.4 |
| 19.0 | 0.26 | 0.26 | 0.24 | 0.32 | 0.32 | 0.31 | 0.571 | 0.275 | 53.00 | 10.2 |
| 19.5 | 0.24 | 0.24 | 0.28 | 0.29 | 0.29 | 0.30 | 0.564 | 0.262 | 51.71 | 10.3 |
| 20.0 | 0.29 | 0.29 | 0.31 | 0.24 | 0.24 | 0.27 | 0.586 | 0.211 | 42.71 | 8.4 |
| 20.5 | 0.35 | 0.35 | 0.38 | 0.22 | 0.22 | 0.25 | 0.625 | 0.183 | 38.05 | 6.6 |
| 21.0 | 0.39 | 0.39 | 0.41 | 0.23 | 0.23 | 0.28 | 0.656 | 0.187 | 39.89 | 5.5 |
| 21.5 | 0.39 | 0.39 | 0.39 | 0.25 | 0.25 | 0.31 | 0.659 | 0.207 | 45.15 | 5.7 |
| 22.0 | 0.39 | 0.39 | 0.37 | 0.21 | 0.21 | 0.26 | 0.643 | 0.178 | 39.71 | 5.8 |
| 22.5 | 0.41 | 0.41 | 0.38 | 0.19 | 0.19 | 0.21 | 0.653 | 0.151 | 34.33 | 5.2 |
| 23.0 | 0.43 | 0.43 | 0.42 | 0.17 | 0.17 | 0.18 | 0.667 | 0.131 | 30.42 | 4.6 |
| 23.5 | 0.47 | 0.47 | 0.46 | 0.15 | 0.15 | 0.16 | 0.694 | 0.111 | 26.34 | 3.7 |
| 24.0 | 0.50 | 0.50 | 0.49 | 0.15 | 0.15 | 0.16 | 0.712 | 0.108 | 26.33 | 3.2 |
| 24.5 | 0.51 | 0.51 | 0.51 | 0.15 | 0.15 | 0.15 | 0.722 | 0.103 | 25.69 | 3.0 |
| 25.0 | 0.54 | 0.54 | 0.53 | 0.15 | 0.15 | 0.14 | 0.738 | 0.099 | 25.10 | 2.6 |

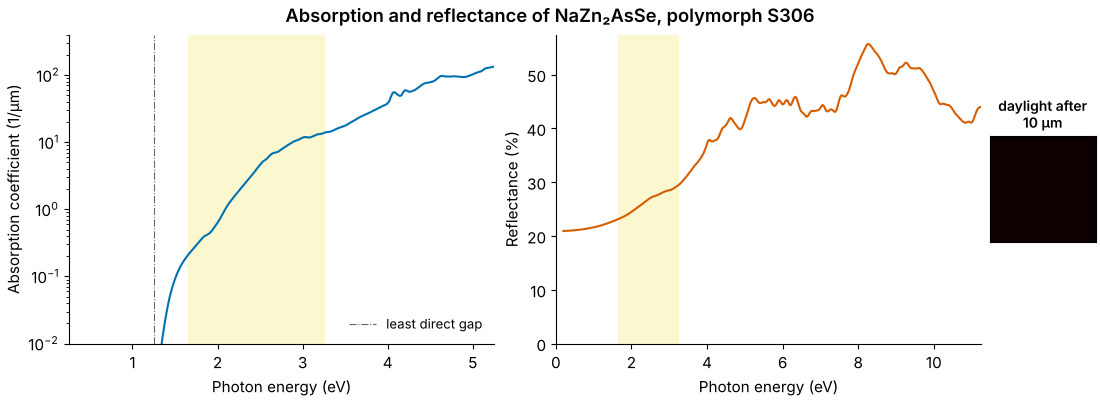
The absorption coefficient of the mean permittivity (left), and the reflectance face on as a mean over polarisations, smoothed by 0.05 eV (middle), moved up by 0.39 eV to HSE06's gap. Yellow marks the visible range. The square is the colour of daylight after 10 µm of the crystal, with no loss to reflection.

Daylight that has passed 10 µm of the crystal has the CIELAB coordinates L* 1, a* 4, b* 1, which is black. With no shift it has L* 0, a* 0, b* 0, which is black. Daylight and the eye are the CIE's standards, D65 and the observer of 1931.

These are the most prominent peaks of the mean ε₂ between bands below 11 eV, after smoothing by 0.1 eV. The shares are those of the transitions within 0.25 eV of each, by the shells on which they start and end.

| Energy (eV) | ε₂ | Largest shares |
| --- | --- | --- |
| 5.18 | 14.55 | Se p → Zn s 14% and As p → Zn s 9% |

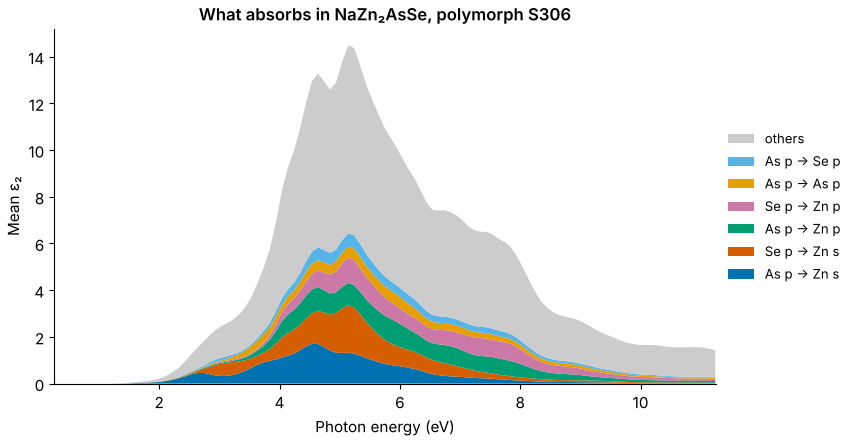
The mean ε₂, moved up by 0.39 eV to HSE06's gap, smoothed by 0.1 eV and split by the shells on which its transitions start and end. The shares are those at the coarser mesh's points, by the states' weights in the atoms' spheres.

#### Energy loss and films

A fast electron loses energy in proportion to −Im(1/ε), which peaks at a plasmon, where ε₁ passes through zero. A peak at which ε₁ stays far from zero comes from transitions between bands, and the main plasmon can lie above the range shown. Local fields, which are left out, move such peaks, and transitions above 30 eV count here only by their static part.

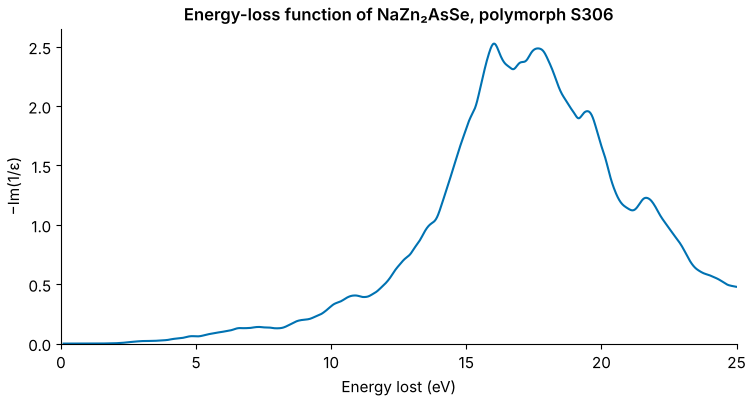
The loss function of the mean permittivity, as fast electrons would see it at small angles, moved up by 0.39 eV to HSE06's gap, smoothed by 0.1 eV.

| Peak (eV) | −Im(1/ε) | ε₁ there | ε₂ there |
| --- | --- | --- | --- |
| 16.02 | 2.53 | 0.00 | 0.39 |

A free-standing film of thickness d passes the share |(1 − r²) e^(iδ) / (1 − r² e^(2iδ))|² of the light, with r = (√ε − 1)/(√ε + 1) and δ = 2π √ε d/λ. The table gives it in %, for the mean permittivity.

| Wavelength (nm) | 50 nm | 200 nm | 1000 nm |
| --- | --- | --- | --- |
| 193 | 0.1 | 0.0 | 0.0 |
| 248 | 0.3 | 0.0 | 0.0 |
| 355 | 26.6 | 1.5 | 0.0 |
| 405 | 32.6 | 4.9 | 0.0 |
| 486 | 32.5 | 16.0 | 0.3 |
| 589 | 34.7 | 69.1 | 19.5 |
| 656 | 37.6 | 55.6 | 50.1 |
| 1064 | 56.7 | 97.9 | 67.8 |
| 1550 | 72.4 | 52.7 | 42.0 |
| 2500 | 86.9 | 43.6 | 76.0 |

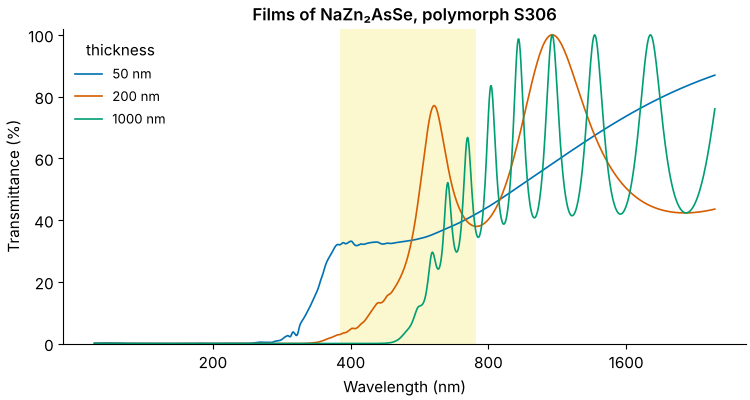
The transmittance of free-standing films of fine grains, with their interference fringes, moved up by 0.39 eV to HSE06's gap. Yellow marks the visible range.

#### Refractive index

Under the gap the principal indices are the roots of the tensor's eigenvalues, and the birefringence is the greatest less the least. The lattice's part, which lowers the index in the infrared, is left out.

| Wavelength (nm) | Least | Middle | Greatest | Mean | Birefringence |
| --- | --- | --- | --- | --- | --- |
| 1550 | 2.551 | 2.803 | 2.803 | 2.719 | 0.251 |
| 2500 | 2.535 | 2.779 | 2.779 | 2.698 | 0.244 |
| 5000 | 2.528 | 2.768 | 2.768 | 2.688 | 0.240 |

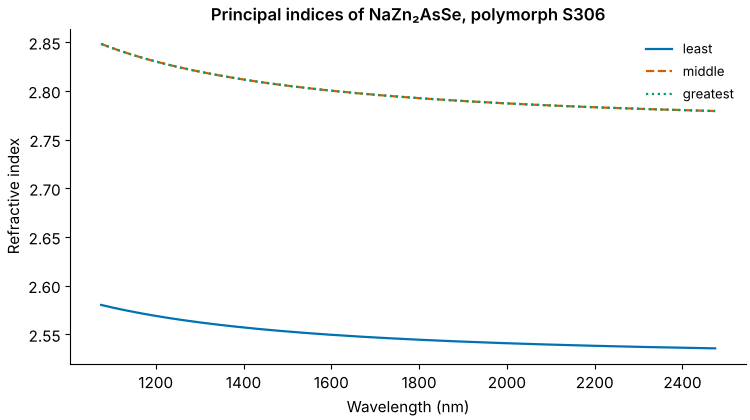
The three principal refractive indices where the crystal doesn't absorb by direct transitions, moved up by 0.39 eV to HSE06's gap. The lattice's part is left out.

Up to 0.94 eV the mean permittivity fits Sellmeier's form n² = 3.7787 + 3.4442 λ²/(λ² − 0.12099), with λ in µm, and misses by 2.6e-05 as a root mean square. From it come the group index, n − λ dn/dλ, and the dispersion of the group velocity, λ³/(2πc²) d²n/dλ². The lattice's part, which turns the dispersion negative in the infrared, is left out.

| Wavelength (nm) | Index | Group index | Dispersion (fs²/mm) |
| --- | --- | --- | --- |
| 1550 | 2.721 | 2.792 | 618 |
| 2500 | 2.700 | 2.726 | 349 |

#### Excitons

The band structure's run gave the edges' curvatures along x, y and z, as inverse masses in units of the free electron's: 6.352, 6.383, 0.031 for holes and 6.593, 6.593, 4.126 for electrons. Their means are 4.255 and 5.771, so the reduced mass is μ = 1/(4.255 + 5.771) = 0.100. With the electronic permittivity ε = 7.22, the hydrogen model binds an exciton by 13.606 eV × μ/ε² = 26 meV, at a radius of 0.529 Å × ε/μ = 38.3 Å. The model leaves out the masses' anisotropy, and the lattice's own screening, which would lower the binding. kT at 300 K is 25.9 meV.

#### As a solar absorber

A film of thickness d with a mirror behind it absorbs the share 1 − exp(−2αd) of each energy in the standard spectrum AM1.5G (ASTM G173, 1000 W/m²), which gives its short-circuit current J. Its dark current is taken as the emission of a perfect absorber with its gap of 1.2527 eV, without spin–orbit coupling, at 300 K: J₀ = 2πq (kT)³ (x² + 2x + 2) exp(−x)/(h³c²) = 6.04e-16 mA/cm², with q the electron's charge and x the gap over kT. So a weak edge lowers the current, and isn't allowed to raise the open-circuit voltage, V = kT ln(J/J₀ + 1)/q. The efficiency is the greatest power on the diode's curve, J × V × the fill factor, over the sunlight's. All the sunlight above the gap would give 37.5 mA/cm² and 33.0%, which is Shockley and Queisser's limit. Defects, reflection and transport are left out.

| Thickness (nm) | J (mA/cm²) | Share of the light above the gap (%) | V (V) | Fill factor | Efficiency (%) |
| --- | --- | --- | --- | --- | --- |
| 50 | 5.57 | 15 | 0.950 | 0.877 | 4.6 |
| 100 | 8.49 | 23 | 0.961 | 0.879 | 7.2 |
| 200 | 11.78 | 31 | 0.970 | 0.879 | 10.0 |
| 500 | 16.55 | 44 | 0.978 | 0.880 | 14.2 |
| 1000 | 20.55 | 55 | 0.984 | 0.881 | 17.8 |
| 2000 | 24.70 | 66 | 0.989 | 0.881 | 21.5 |
| 5000 | 29.48 | 79 | 0.993 | 0.882 | 25.8 |

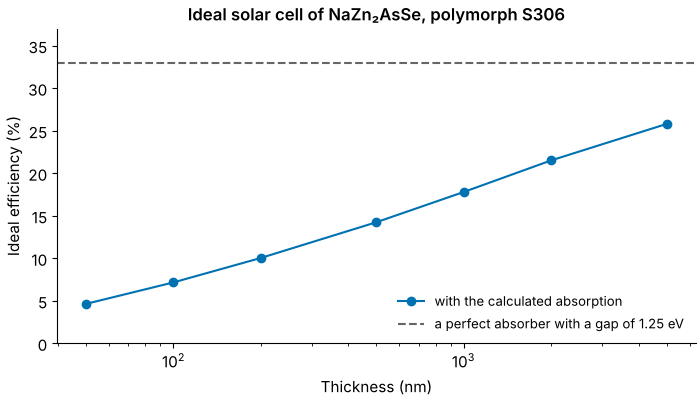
An ideal solar cell's efficiency against the film's thickness, with two passes of the light and a perfect absorber's dark current.

#### Error bars

Each value was found again from the coarser mesh's spectrum, and with the gap raised by its own error bar. Its error bar is the root of the sum of the two changes' squares. That covers the sampling of the Brillouin zone alone, and not along a₃, where both meshes have the same count. The last column has each value with r²SCAN+rVV10's own gap, and so shows how much it hangs on the functional. Neither covers excitons, local fields or the lattice's motion.

|  | Finer mesh | Coarser mesh | Gap raised by its error bar | ± | With no shift |
| --- | --- | --- | --- | --- | --- |
| Mean electronic permittivity after the shift | 7.223 | 7.361 | 7.197 | 0.140 | 7.746 |
| Least principal permittivity | 6.380 | 6.390 | 6.359 | 0.023 | 6.791 |
| Greatest principal permittivity | 7.645 | 7.846 | 7.616 | 0.203 | 8.223 |
| Mean index at 1550 nm | 2.7187 | 2.7438 | 2.7134 | 0.0256 | – |
| Birefringence at 1550 nm without local fields | 0.2515 | 0.2852 | 0.2501 | 0.0338 | – |
| Energy at which absorption first reaches 1 per µm (eV) | 2.089 | 2.085 | 2.108 | 0.020 | 1.745 |
| Absorption 0.5 eV above the least direct gap (1/µm) | 0.29 | 0.24 | 0.30 | 0.05 | 0.22 |
| Absorption 1 eV above the least direct gap (1/µm) | 1.90 | 1.81 | 1.92 | 0.10 | 1.55 |
| Ideal solar efficiency of a 500 nm film (%) | 14.25 | 13.77 | 14.18 | 0.48 | 13.17 |
| Ideal solar efficiency of a 2 µm film (%) | 21.52 | 20.48 | 21.47 | 1.04 | 18.87 |
| Solar limit of a perfect absorber with the same gap (%) | 33.01 | 33.01 | 32.93 | 0.08 | 27.67 |
| Reflectance at 589 nm (%) | 25.01 | 25.30 | 24.88 | 0.32 | 27.51 |

The error bar of HSE06's gaps is the 0.0216 eV between its two meshes, and covers the mesh alone.

#### Limits

The shift rests on HSE06. Another hybrid can give another gap, which the error bars don't cover.

Tetrahedra give too little absorption just above a light band's edge, and that converges slowly with the mesh. So the onset may be too high, and any thin film's efficiency too low, by more than their error bars.

Local fields differ between the axes, so they can change the birefringence by far more than its error bar here. A self-consistent response to a field includes them, and this spectrum doesn't.



